# Simulated properties of Ta4Se3O19, polymorph S3

The nominal charges in Ta4Se3O19 are Ta +5, Se +6 and O -2. A structure search gave the polymorphs and their orderings their names. “The learned potential” is the interatomic potential of that search. Our DFT code, like VASP, is a plane-wave DFT code. r²SCAN+EpsX is a hybrid whose share of exact exchange is set by the crystal's calculated ε∞. These logs supplement a report on the compound, whose other calculations supply the inputs that aren't derived here.

S3, an ordered state, as relaxed in r²SCAN+rVV10 with no U, in fractional coordinates:
P1; a 7.149, b 7.225, c 8.223, α 87.9, β 74.0, γ 62.0
Ta 0.589 0.294 0.851
Ta 0.131 0.862 0.904
Ta 0.403 0.078 0.565
Ta 0.193 0.201 0.183
Se 0.668 0.379 0.434
Se 0.818 0.711 0.246
Se 0.944 0.502 0.838
O 0.929 0.736 0.822
O 0.870 0.111 0.890
O 0.038 0.400 0.998
O 0.018 0.497 0.306
O 0.337 0.565 0.861
O 0.698 0.849 0.446
O 0.964 0.827 0.142
O 0.892 0.208 0.277
O 0.300 0.077 0.362
O 0.250 0.973 0.028
O 0.102 0.349 0.657
O 0.153 0.755 0.441
O 0.757 0.291 0.606
O 0.690 0.536 0.881
O 0.491 0.286 0.434
O 0.299 0.694 0.308
O 0.437 0.243 0.067
O 0.290 0.906 0.687
O 0.501 0.131 0.742
Ta has 6 O at 1.86–2.28 Å; Se has 3 or 4 O at 1.64–1.73 Å; O–O contacts of 1.21 Å.
By those neighbours, the Ta polyhedra share corners with one another and form a three-dimensional network; no two Se share an anion. All the bonds between cations and anions together form isolated groups and a three-dimensional network.

A calculation below may use another cell or other axes, or relax the structure again.

## Magnetism of Ta4Se3O19, polymorph S3

These runs are our DFT code's, and start from VASP's structure. Unless another functional is named they are based on r²SCAN, with a Hubbard U where the polymorph has one.

These runs look for the magnetic ground state. They fix a Hubbard U, try several fillings of the open shells, and go on to compare spin orders where there are any to compare.

Starting structure, polymorph S3, as r²SCAN+rVV10 relaxed it
atoms  volume (Å³ an atom)
26     13.790

The state that goes on, after relaxation of the cell and atoms in r²SCAN+D4, polymorph S3
state    atoms  volume (Å³ an atom)  space group  E (eV)        gap (eV)  moments (μB)
start 1  26     13.861               P1           -67016.64457  3.05      O |m| 0.00 to 0.58

The primitive cell to which the supercells and wavevectors below refer, and its spins, polymorph S3
a =   7.1645   0.0097  -0.0037  (Å; length 7.165)
b =   3.3906   6.3985   0.0008  (Å; length 7.241)
c =   2.2754  -0.8522   7.8656  (Å; length 8.232)
element  fractional position   moment (μB)
O        0.1517 0.7561 0.4410  +0.58

Collinear spin orders in r²SCAN, polymorph S3, with each oxygen molecule as one spin at its centre: the lowest 14 of 20, each against parallel spins in its own supercell (rows of the matrix on the primitive cell)
supercell    spins  above parallel (meV a primitive cell)  gap (eV)
101/010/002  ud     -0.008                                 3.09
101/011/002  ud     -0.007                                 3.10
101/010/003  uud    -0.005                                 3.07
102/012/003  uud    -0.005                                 3.07
102/010/003  uud    -0.005                                 3.08
101/011/003  uud    -0.005                                 3.07
101/012/003  uud    -0.005                                 3.08
102/011/003  uud    -0.004                                 3.07
100/010/002  ud     -0.004                                 3.06
100/011/002  ud     -0.004                                 3.10
200/010/001  ud     -0.003                                 3.09
100/010/003  uud    -0.003                                 3.05
100/012/003  uud    -0.003                                 3.08
110/020/001  ud     -0.002                                 3.09

The order that is called the lowest from here on, polymorph S3
uu in 100/010/002
It lies 0.008 meV a primitive cell above ud in 101/010/002, and is taken because a near-tie goes to the earlier supercell in a fixed list, and to parallel spins.

Heisenberg fit, E = −Σ J s·s′ over pairs of unit spins within 11.46 Å, polymorph S3: 20 orders, rms energy 0.004 meV, rms miss of an order that is left out 0.000 meV
pair  distance (Å)  pairs a cell  J (meV)  error (meV)
O–O   7.16–7.16     1             -0.002   0.000
O–O   7.24–7.24     1             0.000    0.000
O–O   7.42–7.42     1             -0.000   0.000
O–O   8.23–8.23     1             -0.002   0.000
O–O   9.30–9.30     1             -0.000   0.000
O–O   9.74–9.74     1             -0.000   0.000
O–O   10.75–10.76   1             0.000    0.000
O–O   11.17–11.17   1             -0.000   0.000

Our DFT code, HSE06, polymorph S3, the lowest order, run in supercell 100/010/002
Crystal: 52 atoms, lattice volume = 720.771 Å³
Magnetization: 4.0000 μB (216.0000 up, 212.0000 down)
Absolute magnetization: 4.1615 μB (∫|ρ↑−ρ↓|, with the PAW one-centre terms)
E sigma→0 (E₀):  -133836.200728 eV

Our DFT code, HSE06, polymorph S3, a rival (ud in 100/010/002), run in supercell 100/010/002
Crystal: 52 atoms, lattice volume = 720.771 Å³
Magnetization: 0.0000 μB (214.0000 up, 214.0000 down)
Absolute magnetization: 4.1607 μB (∫|ρ↑−ρ↓|, with the PAW one-centre terms)
E sigma→0 (E₀):  -133836.200731 eV

That rival above the lowest order, polymorph S3. It is the closest among the orders that fit one supercell with the lowest, kept their moments before the hybrid and differ from it in the fitted pairs' alignments. The hybrid's difference is rounded to a hundredth of a meV
functional  meV a primitive cell
r²SCAN      -0.004
HSE06       -0.000
other orders that lie below that rival in r²SCAN and weren't run in HSE06: 8, the nearest within 0.004 meV of the lowest

No Monte Carlo for polymorph S3, as the fit doesn't determine the couplings: the orders' rms energy is under a tenth of a meV
range of the orders' energies, a spin, over k_B (K): 0.0957

The lowest order after its own relaxation in r²SCAN+D4, polymorph S3. A supercell has its own k-mesh, so this energy doesn't compare with the primitive cell's
state         atoms  volume (Å³ an atom)  space group  E (eV)         gap (eV)  moments (μB)
lowest order  52     13.861               P1           -134033.29019  3.06      O |m| 0.00 to 0.58



Our DFT code, the lowest of the runs with spin–orbit coupling, polymorph S3. Fully relativistic potentials give this energy a zero of its own
Magnetization: |M| = 3.9994 μB,  M = (-1.9384, -3.4955, -0.1400) μB
E sigma→0 (E₀):  -133817.557549 eV

Our DFT code, high-frequency dielectric tensor by linear response in HSE06, polymorph S3, and the hybrid's share of exact exchange
  3.665    0.040   -0.188
  0.040    3.584    0.025
 -0.188    0.025    3.868
3 / trace = 3 / 11.117 = 0.27
Our DFT code warned that the k-mesh looks too coarse for this response.

On the structure relaxed in r2SCAN+EpsX+D4, polymorph S3 (52 atoms, P1, 13.607 Å³ an atom). The gaps are between the points of a coarse k-mesh, and so are upper limits
method and order              E (eV)         gap (eV)  net moment (μB)  moments (μB)
r2SCAN+EpsX+D4, lowest order  -133974.26373  5.708     4.0              O |m| 0.00 to 0.58
HSE06+D4, lowest order        -133843.62546  4.411     4.0              O |m| 0.00 to 0.56

The lowest order's own cell after that relaxation, and its moments over 0.3 μB, polymorph S3
a =   7.1216   0.0132  -0.0003  (Å; length 7.122)
b =   3.3735   6.3601   0.0083  (Å; length 7.199)
c =  -2.5913  -1.6902  15.6347  (Å; length 15.938)
element  fractional position   moment (μB)
O        0.3673 0.7595 0.2243  +0.58
O        0.4458 0.7002 0.1589  +0.56
O        0.8673 0.7595 0.7243  +0.58
O        0.9458 0.7002 0.6589  +0.56

### Limits

An order is the lowest only among the collinear ones that were tried, and on the one state of the open shells that they started from. Any temperature is for classical spins with fitted couplings. For an open f shell that isn't half filled, those leave out the shell's large anisotropy, and the temperature is no prediction.

## Charges and bonding of Ta4Se3O19 in polymorph S3

It is one ordered structure, in space group P1.

Bader's analysis divides space at the surfaces across which the electron density has no gradient, so that each nucleus has a basin. The basins were found in the density of all electrons, rebuilt from the projector-augmented waves, with the weights of Yu and Trinkle in critic2. The smooth valence density was then added up in them, since a grid can't resolve the cusps at the nuclei.

The cell has 26 atoms, and these vectors in Å, which fix the axes x, y and z and all fractional coordinates: a₁ = (7.1486, 0.0070, -0.0056); a₂ = (3.3807, 6.3848, -0.0013); a₃ = (2.2686, -0.8528, 7.8579). The density is that of r²SCAN+rVV10 in VASP at 600 eV, on a 4×4×3 mesh of k-points, and is tabulated on a grid of 108×108×120 points. No Hubbard U is added. The spins are parallel, as in the relaxation, which need not be the lowest order.

```
       N       E                     dE             d eps       ncg     rms          rms(c)
DAV:   1     0.244009660932E+04    0.24401E+04   -0.10785E+05 12168   0.180E+03
DAV:   2    -0.173630629987E+03   -0.26137E+04   -0.24496E+04 19699   0.923E+02
DAV:   3    -0.493420434999E+03   -0.31979E+03   -0.31549E+03 17696   0.292E+02
DAV:   4    -0.510048107428E+03   -0.16628E+02   -0.16524E+02 18888   0.708E+01
DAV:   5    -0.510557370951E+03   -0.50926E+00   -0.50709E+00 19240   0.122E+01
DAV:   6    -0.510579559076E+03   -0.22188E-01   -0.22114E-01 18552   0.263E+00    0.610E+01
DAV:   7    -0.415059215910E+03    0.95520E+02   -0.23730E+01 16832   0.225E+01    0.510E+01
DAV:   8    -0.405826395340E+03    0.92328E+01   -0.92174E+01 18072   0.465E+01    0.408E+01
DAV:   9    -0.418140826673E+03   -0.12314E+02   -0.87673E+01 18000   0.539E+01    0.235E+01
DAV:  10    -0.404868408055E+03    0.13272E+02   -0.38085E+01 18104   0.355E+01    0.918E+00
DAV:  11    -0.405395350260E+03   -0.52694E+00   -0.37284E+00 17328   0.935E+00    0.533E+00
DAV:  12    -0.405453125378E+03   -0.57775E-01   -0.62581E-01 20632   0.448E+00    0.506E+00
DAV:  13    -0.405463057060E+03   -0.99317E-02   -0.43488E-02 18440   0.116E+00    0.529E+00
DAV:  14    -0.405456233086E+03    0.68240E-02   -0.96970E-03 18216   0.768E-01    0.357E+00
DAV:  15    -0.405422445120E+03    0.33788E-01   -0.59041E-02 17776   0.133E+00    0.150E+00
DAV:  16    -0.405420016948E+03    0.24282E-02   -0.59448E-03 18936   0.467E-01    0.156E+00
DAV:  17    -0.405417093008E+03    0.29239E-02   -0.51678E-03 17736   0.405E-01    0.103E+00
DAV:  18    -0.405416708909E+03    0.38410E-03   -0.13359E-03 18952   0.198E-01    0.248E-01
DAV:  19    -0.405416616174E+03    0.92736E-04   -0.22158E-04 17720   0.914E-02    0.860E-02
DAV:  20    -0.405416590034E+03    0.26140E-04   -0.71870E-05 16432   0.502E-02    0.168E-01
DAV:  21    -0.405416585294E+03    0.47399E-05   -0.26829E-05 10480   0.364E-02
   1 F= -.40541659E+03 E0= -.40541659E+03  d E =-.211731E-14  mag=     2.0000
```

This is critic2's table, with the atoms in order of atomic number. Volumes are in bohr³, each of 0.14818 Å³. The last column has the valence electrons in each basin, and the columns cp, ncp and mult, which label the sites, aren't used. Nor are Pop and Lap, the sums of the whole density and its Laplacian, which the cusps spoil.

```
* Integrated atomic properties
# Integrable properties 1 to 4
# Id   cp   ncp   Name  Z   mult     Volume            Pop             Lap          electrons
  1    1    1      O    8   --   1.11162062E+02  9.05609600E+00  3.34540937E+00  7.07344905E+00
  2    2    2      O    8   --   9.87769086E+01  9.23909786E+00 -1.15412679E+00  7.16291480E+00
  3    3    3      O    8   --   8.57161056E+01  9.19736368E+00 -1.90970070E+00  7.14921756E+00
  4    4    4      O    8   --   9.16818870E+01  9.09037488E+00  3.07540921E+00  7.09565533E+00
  5    5    5      O    8   --   9.70994999E+01  9.16138416E+00  5.01856187E-01  7.16971560E+00
  6    6    6      O    8   --   1.05249663E+02  9.08575382E+00  8.47324948E+00  7.09814230E+00
  7    7    7      O    8   --   9.36513861E+01  9.14974564E+00  3.51943263E-01  7.10801854E+00
  8    8    8      O    8   --   9.75701540E+01  9.10236251E+00  2.80026724E-01  7.10807733E+00
  9    9    9      O    8   --   1.00002430E+02  9.12370728E+00 -5.57676536E-01  7.14691972E+00
  10   10   10     O    8   --   1.02494909E+02  9.13126257E+00  2.84794314E-01  7.12230487E+00
  11   11   11     O    8   --   9.63695327E+01  9.12518184E+00 -2.60497460E-01  7.08794336E+00
  12   12   12     O    8   --   9.88622552E+01  7.98036616E+00  1.84966283E-01  5.98437763E+00
  13   13   13     O    8   --   9.96490948E+01  9.10948643E+00 -3.62703410E+00  7.11305347E+00
  14   14   14     O    8   --   1.13591309E+02  9.07313685E+00  1.39461458E+00  7.07353575E+00
  15   15   15     O    8   --   9.81782537E+01  9.23415881E+00 -3.09039956E+01  7.12374333E+00
  16   16   16     O    8   --   9.59154080E+01  8.07524836E+00 -2.23104287E-01  6.04107812E+00
  17   17   17     O    8   --   1.10497336E+02  9.15486159E+00  3.75480014E-02  7.14327757E+00
  18   18   18     O    8   --   1.06236028E+02  9.14086232E+00 -2.68373962E-01  7.14727167E+00
  19   19   19     O    8   --   9.89822356E+01  9.22462380E+00  9.68640830E-01  7.13553386E+00
  20   20   20     Se   34  --   1.01497371E+02  4.41930146E+01  1.86536777E+01  3.92255921E+00
  21   21   21     Se   34  --   1.03262595E+02  3.06190815E+01  5.61847011E+00  3.91302378E+00
  22   22   22     Se   34  --   5.42843074E+01  2.99199173E+01 -5.56176433E+00  3.07957040E+00
  23   23   23     Ta   73  --   6.56529147E+01  6.69861735E+01  4.25222936E-01  1.00004499E+01
  24   24   24     Ta   73  --   6.50488653E+01  6.67450839E+01  5.61463679E-01  9.99402488E+00
  25   25   25     Ta   73  --   6.30972024E+01  6.66585154E+01  1.59123811E-01  9.98693330E+00
  26   26   26     Ta   73  --   6.50917992E+01  6.84915778E+01  1.49857301E-01  1.00192089E+01
------------------------------------------------------------------------------------------------
  Sum                            2.41962151E+03  5.45068439E+02  8.63292771E-12  1.84000000E+02
```

critic2 took 5.4 s, reading the grids included, with 16 threads (AMD EPYC).

The basins hold 184.000 of the cell's 184 valence electrons, and fill 358.55 of its 358.55 Å³. An atom's charge is the valence count that the calculation gives it, less the electrons N in its basin. Its radius is that of a sphere of the basin's volume.

The moments are sums of VASP's spin density in soft-edged spheres round the atoms, as large as can be without overlapping (radii O 0.55 Å). They miss the spin between the spheres, so they can lie below VASP's projected moments.

| Site | Atoms | Fractional position | Valence | N | Charge (e) | Volume (Å³) | Radius (Å) | Moment in a sphere (μB) |
| --- | --- | --- | --- | --- | --- | --- | --- | --- |
| Ta1 | 1 | 0.589 0.294 0.851 | 13 | 10.000 | +3.000 | 9.73 | 1.32 | 0.00 |
| Ta2 | 1 | 0.131 0.862 0.904 | 13 | 9.994 | +3.006 | 9.64 | 1.32 | 0.00 |
| Ta3 | 1 | 0.403 0.077 0.565 | 13 | 9.987 | +3.013 | 9.35 | 1.31 | 0.00 |
| Ta4 | 1 | 0.193 0.201 0.183 | 13 | 10.019 | +2.981 | 9.65 | 1.32 | 0.00 |
| Se1 | 1 | 0.668 0.379 0.434 | 6 | 3.923 | +2.077 | 15.04 | 1.53 | 0.00 |
| Se2 | 1 | 0.818 0.711 0.246 | 6 | 3.913 | +2.087 | 15.30 | 1.54 | 0.00 |
| Se3 | 1 | 0.944 0.502 0.838 | 6 | 3.080 | +2.920 | 8.04 | 1.24 | 0.00 |
| O1 | 1 | 0.929 0.736 0.822 | 6 | 7.073 | -1.073 | 16.47 | 1.58 | 0.00 |
| O2 | 1 | 0.870 0.111 0.890 | 6 | 7.163 | -1.163 | 14.64 | 1.52 | 0.00 |
| O3 | 1 | 0.038 0.400 0.998 | 6 | 7.149 | -1.149 | 12.70 | 1.45 | 0.00 |
| O4 | 1 | 0.018 0.497 0.306 | 6 | 7.096 | -1.096 | 13.59 | 1.48 | 0.00 |
| O5 | 1 | 0.337 0.565 0.861 | 6 | 7.170 | -1.170 | 14.39 | 1.51 | 0.00 |
| O6 | 1 | 0.698 0.849 0.446 | 6 | 7.098 | -1.098 | 15.60 | 1.55 | 0.00 |
| O7 | 1 | 0.964 0.827 0.142 | 6 | 7.108 | -1.108 | 13.88 | 1.49 | 0.00 |
| O8 | 1 | 0.892 0.208 0.277 | 6 | 7.108 | -1.108 | 14.46 | 1.51 | 0.00 |
| O9 | 1 | 0.300 0.077 0.362 | 6 | 7.147 | -1.147 | 14.82 | 1.52 | 0.00 |
| O10 | 1 | 0.250 0.973 0.029 | 6 | 7.122 | -1.122 | 15.19 | 1.54 | 0.00 |
| O11 | 1 | 0.102 0.349 0.657 | 6 | 7.088 | -1.088 | 14.28 | 1.51 | 0.00 |
| O12 | 1 | 0.153 0.755 0.441 | 6 | 5.984 | +0.016 | 14.65 | 1.52 | +0.59 |
| O13 | 1 | 0.757 0.291 0.606 | 6 | 7.113 | -1.113 | 14.77 | 1.52 | 0.00 |
| O14 | 1 | 0.690 0.536 0.881 | 6 | 7.074 | -1.074 | 16.83 | 1.59 | 0.00 |
| O15 | 1 | 0.491 0.286 0.434 | 6 | 7.124 | -1.124 | 14.55 | 1.51 | 0.00 |
| O16 | 1 | 0.299 0.694 0.308 | 6 | 6.041 | -0.041 | 14.21 | 1.50 | +0.56 |
| O17 | 1 | 0.437 0.243 0.067 | 6 | 7.143 | -1.143 | 16.37 | 1.58 | 0.00 |
| O18 | 1 | 0.290 0.906 0.686 | 6 | 7.147 | -1.147 | 15.74 | 1.55 | 0.00 |
| O19 | 1 | 0.501 0.131 0.742 | 6 | 7.136 | -1.136 | 14.67 | 1.52 | 0.00 |

For an error bar the charges were found again in r²SCAN with lighter settings: 500 eV, a 2×2×2 mesh, a grid of 90×90×100 points and no rVV10.

```
* Integrated atomic properties
# Integrable properties 1 to 4
# Id   cp   ncp   Name  Z   mult     Volume            Pop             Lap          electrons
  1    1    1      O    8   --   1.11194341E+02  9.12061846E+00  1.82998662E+01  7.07252105E+00
  2    2    2      O    8   --   9.87156355E+01  9.23994966E+00  4.33813600E+00  7.16279485E+00
  3    3    3      O    8   --   8.57000748E+01  9.16852737E+00  1.13938189E+00  7.14748649E+00
  4    4    4      O    8   --   9.17375555E+01  9.04775752E+00 -5.07036764E-02  7.09481275E+00
  5    5    5      O    8   --   9.70373709E+01  9.22961745E+00 -7.46689417E+00  7.16928473E+00
  6    6    6      O    8   --   1.05107572E+02  9.04782886E+00 -1.03761370E+00  7.09663319E+00
  7    7    7      O    8   --   9.35545552E+01  9.13500897E+00  2.63208477E-01  7.10646936E+00
  8    8    8      O    8   --   9.75134377E+01  9.11407577E+00  2.31086396E+00  7.10709601E+00
  9    9    9      O    8   --   9.99347013E+01  9.28972554E+00 -5.23645855E-01  7.14560646E+00
  10   10   10     O    8   --   1.02333018E+02  9.12120975E+00 -3.76254378E-01  7.12029071E+00
  11   11   11     O    8   --   9.62541321E+01  9.06327873E+00  6.77470406E-01  7.08600263E+00
  12   12   12     O    8   --   9.89454254E+01  8.05688047E+00  9.60046119E-01  5.98433899E+00
  13   13   13     O    8   --   9.94967019E+01  9.09844412E+00 -2.91839322E-01  7.11161364E+00
  14   14   14     O    8   --   1.13654377E+02  9.14147571E+00  1.86290406E+01  7.07268947E+00
  15   15   15     O    8   --   9.81770589E+01  9.08991333E+00 -3.31789716E+00  7.12298722E+00
  16   16   16     O    8   --   9.59420786E+01  8.02540230E+00  1.83621787E+00  6.04013323E+00
  17   17   17     O    8   --   1.10368081E+02  9.18369266E+00 -7.47701242E-01  7.14112276E+00
  18   18   18     O    8   --   1.06161899E+02  9.10504437E+00  2.82064081E-01  7.14514446E+00
  19   19   19     O    8   --   9.88660916E+01  9.21389192E+00 -3.70714078E-01  7.13351587E+00
  20   20   20     Se   34  --   1.01614584E+02  3.05740688E+01  4.59455158E+00  3.92612768E+00
  21   21   21     Se   34  --   1.03317724E+02  3.03045026E+01 -1.65298501E+00  3.91576554E+00
  22   22   22     Se   34  --   5.43964652E+01  3.40790967E+01 -3.28812693E+01  3.08644965E+00
  23   23   23     Ta   73  --   6.57767978E+01  6.72863560E+01 -1.30460119E+00  1.00021835E+01
  24   24   24     Ta   73  --   6.52321640E+01  6.36049805E+01 -5.10706205E-02  9.99639856E+00
  25   25   25     Ta   73  --   6.32889051E+01  6.49410352E+01 -8.11892896E-01  9.98993068E+00
  26   26   26     Ta   73  --   6.53007663E+01  6.53304754E+01 -2.44576462E+00  1.00226001E+01
------------------------------------------------------------------------------------------------
  Sum                            2.41962151E+03  5.27612858E+02 -3.14548387E-12  1.84000000E+02
```

critic2 took 2.3 s, reading the grids included, with 16 threads (AMD EPYC).

Then they were found with those settings in the hybrid HSE06.

```
       N       E                     dE             d eps       ncg     rms          rms(c)
DAV:   1    -0.257311583637E+03   -0.25731E+03   -0.50951E+00  3808   0.112E+01    0.148E+02
DAV:   2    -0.257391914629E+03   -0.80331E-01   -0.77595E-01  6016   0.418E+00    0.221E+02
DAV:   3    -0.257376275245E+03    0.15639E-01   -0.39133E-02  5356   0.970E-01    0.185E+02
DAV:   4    -0.257372539051E+03    0.37362E-02   -0.14451E-02  4548   0.459E-01    0.147E+02
DAV:   5    -0.257372950384E+03   -0.41133E-03   -0.53560E-03  4348   0.330E-01    0.117E+02
DAV:   6    -0.257373859167E+03   -0.90878E-03   -0.21768E-03  2964   0.240E-01    0.921E+01
DAV:   7    -0.257374803140E+03   -0.94397E-03   -0.17592E-03  2828   0.207E-01    0.735E+01
DAV:   8    -0.257375573894E+03   -0.77075E-03   -0.98787E-04  2380   0.172E-01    0.588E+01
DAV:   9    -0.257376131639E+03   -0.55775E-03   -0.60241E-04  2084   0.149E-01    0.468E+01
DAV:  10    -0.257376502685E+03   -0.37105E-03   -0.37567E-04  1944   0.158E-01    0.365E+01
DAV:  11    -0.257376768437E+03   -0.26575E-03   -0.49805E-04  2004   0.140E-01    0.299E+01
DAV:  12    -0.257376954163E+03   -0.18573E-03   -0.27659E-04  1916   0.135E-01    0.238E+01
DAV:  13    -0.257377090910E+03   -0.13675E-03   -0.32612E-04  1944   0.117E-01    0.198E+01
DAV:  14    -0.257377184499E+03   -0.93589E-04   -0.17935E-04  1884   0.112E-01
   1 F= -.25737718E+03 E0= -.25737718E+03  d E =-.284363E-68  mag=     2.0000
```

```
* Integrated atomic properties
# Integrable properties 1 to 4
# Id   cp   ncp   Name  Z   mult     Volume            Pop             Lap          electrons
  1    1    1      O    8   --   1.11331114E+02  9.13076938E+00  1.84635103E+01  7.08253008E+00
  2    2    2      O    8   --   9.89116889E+01  9.26127901E+00  5.23215655E+00  7.18396949E+00
  3    3    3      O    8   --   8.58106543E+01  9.18167553E+00  8.54604498E-01  7.16030074E+00
  4    4    4      O    8   --   9.19477045E+01  9.06672110E+00 -1.79720040E-01  7.11340457E+00
  5    5    5      O    8   --   9.73024449E+01  9.25103496E+00 -5.86746134E+00  7.19054354E+00
  6    6    6      O    8   --   1.05494048E+02  9.06675203E+00 -1.03444849E+00  7.11522605E+00
  7    7    7      O    8   --   9.37924038E+01  9.15346334E+00  2.67109244E-01  7.12458385E+00
  8    8    8      O    8   --   9.77646374E+01  9.13204083E+00  2.35206236E+00  7.12469283E+00
  9    9    9      O    8   --   1.00157436E+02  9.31050516E+00 -5.50351126E-01  7.16630337E+00
  10   10   10     O    8   --   1.02594219E+02  9.14284553E+00 -3.90761794E-01  7.14176837E+00
  11   11   11     O    8   --   9.63712511E+01  9.07521136E+00  6.63303852E-01  7.09762519E+00
  12   12   12     O    8   --   9.90992122E+01  8.05424385E+00  9.75004439E-01  5.98189306E+00
  13   13   13     O    8   --   9.97825392E+01  9.11693885E+00 -2.51303150E-01  7.12972675E+00
  14   14   14     O    8   --   1.13837595E+02  9.15182449E+00  1.85109799E+01  7.08293147E+00
  15   15   15     O    8   --   9.83789955E+01  9.10740909E+00 -3.18669307E+00  7.14009806E+00
  16   16   16     O    8   --   9.61706860E+01  8.02637116E+00  1.84935791E+00  6.04127347E+00
  17   17   17     O    8   --   1.10749376E+02  9.20476552E+00 -6.98988423E-01  7.16209282E+00
  18   18   18     O    8   --   1.06417976E+02  9.12610259E+00  3.01161142E-01  7.16602967E+00
  19   19   19     O    8   --   9.90530079E+01  9.23419680E+00 -3.29806839E-01  7.15368118E+00
  20   20   20     Se   34  --   1.00645417E+02  3.05373201E+01  4.38861348E+00  3.89032671E+00
  21   21   21     Se   34  --   1.02567473E+02  3.02666283E+01 -1.62037304E+00  3.87883941E+00
  22   22   22     Se   34  --   5.36469968E+01  3.40475315E+01 -3.54428089E+01  3.05560616E+00
  23   23   23     Ta   73  --   6.52600852E+01  6.72377603E+01 -1.05000675E+00  9.95374911E+00
  24   24   24     Ta   73  --   6.47850460E+01  6.35557540E+01 -8.49209462E-02  9.94748744E+00
  25   25   25     Ta   73  --   6.29013550E+01  6.48923050E+01 -7.40934284E-01  9.94146908E+00
  26   26   26     Ta   73  --   6.48481493E+01  6.52814347E+01 -2.42928546E+00  9.97384714E+00
------------------------------------------------------------------------------------------------
  Sum                            2.41962151E+03  5.27612884E+02  2.92033064E-12  1.84000000E+02
```

The error bar is the root of the sum of the squares of the two changes in each element's mean. It covers the settings and the choice between these two functionals, and not the choice of how to divide space.

| Element | First run (e) | Lighter settings (e) | HSE06 (e) | ± |
| --- | --- | --- | --- | --- |
| Ta | +3.000 | +2.997 | +3.046 | 0.049 |
| Se | +2.362 | +2.357 | +2.392 | 0.035 |
| O | -1.004 | -1.003 | -1.019 | 0.016 |

Hirshfeld's rule divides space otherwise. It shares the density at each point among the atoms in proportion to their free, neutral densities, and usually gives smaller charges. Here it was applied to the smooth valence density of the first run.

```
* Integrated atomic properties
# Integrable properties 1 to 4
# Id   cp   ncp   Name  Z   mult     Volume            Pop             Lap          electrons
  1    1    1      O    8   --   7.21096365E+01  8.22648080E+00 -2.01217611E+00  6.22387727E+00
  2    2    2      O    8   --   6.08463351E+01  8.40590034E+00 -2.21274381E+00  6.31652215E+00
  3    3    3      O    8   --   5.65549890E+01  8.29759724E+00 -2.27811684E+00  6.22844799E+00
  4    4    4      O    8   --   6.35929965E+01  8.25652798E+00 -2.10666968E+00  6.24310384E+00
  5    5    5      O    8   --   5.98148494E+01  8.32875598E+00 -2.20469540E+00  6.32400111E+00
  6    6    6      O    8   --   6.90842568E+01  8.24217981E+00 -2.13963910E+00  6.23505273E+00
  7    7    7      O    8   --   6.25355671E+01  8.29354741E+00 -2.13817437E+00  6.23148692E+00
  8    8    8      O    8   --   6.51532630E+01  8.26223221E+00 -2.08005792E+00  6.24896023E+00
  9    9    9      O    8   --   6.20944377E+01  8.29771023E+00 -2.15988025E+00  6.30750423E+00
  10   10   10     O    8   --   6.40664503E+01  8.31103424E+00 -2.15458741E+00  6.28853206E+00
  11   11   11     O    8   --   6.46930117E+01  8.26441356E+00 -2.13717768E+00  6.20616521E+00
  12   12   12     O    8   --   9.19986761E+01  7.95204108E+00 -1.78442144E-01  5.95601338E+00
  13   13   13     O    8   --   6.51660725E+01  8.25677752E+00 -2.10641691E+00  6.24069462E+00
  14   14   14     O    8   --   7.21117750E+01  8.24108976E+00 -2.02371159E+00  6.22139784E+00
  15   15   15     O    8   --   6.48476396E+01  8.37944579E+00 -2.10723254E+00  6.24918978E+00
  16   16   16     O    8   --   8.69066151E+01  8.01292593E+00 -3.21778208E-01  5.97854458E+00
  17   17   17     O    8   --   6.66663769E+01  8.33056824E+00 -2.16797968E+00  6.30562979E+00
  18   18   18     O    8   --   6.49593773E+01  8.31293594E+00 -2.16984597E+00  6.30609122E+00
  19   19   19     O    8   --   6.16549058E+01  8.39631693E+00 -2.19560136E+00  6.29335426E+00
  20   20   20     Se   34  --   1.54688565E+02  4.57225776E+01  3.34536291E+00  5.50279001E+00
  21   21   21     Se   34  --   1.50444643E+02  3.21426197E+01  3.52071745E+00  5.48577884E+00
  22   22   22     Se   34  --   1.30361773E+02  3.21663445E+01  4.63432040E+00  5.40210328E+00
  23   23   23     Ta   73  --   1.81312918E+02  6.92522213E+01  6.29515251E+00  1.22959316E+01
  24   24   24     Ta   73  --   1.76445979E+02  6.90121120E+01  6.34767323E+00  1.22907025E+01
  25   25   25     Ta   73  --   1.76908273E+02  6.89466041E+01  6.41366997E+00  1.23040067E+01
  26   26   26     Ta   73  --   1.74602132E+02  7.07574784E+01  6.33803052E+00  1.23141181E+01
------------------------------------------------------------------------------------------------
  Sum                            2.41962151E+03  5.45068439E+02 -7.77156117E-13  1.84000000E+02
```

critic2 took 9.2 s, reading the grids included, with 16 threads (AMD EPYC).

| Element | Valence | Mean N | Hirshfeld charge (e) | Bader charge (e) |
| --- | --- | --- | --- | --- |
| Ta | 13 | 12.301 | +0.699 | +3.000 |
| Se | 6 | 5.464 | +0.536 | +2.362 |
| O | 6 | 6.232 | -0.232 | -1.004 |

The nominal charges are oxidation states that were assumed with the composition, and not calculated, so they need not be this structure's. Against them the mean Bader charges are Ta +3.00 for +5 (60%), Se +2.36 for +6 (39%) and O -1.00 for -2 (50%).

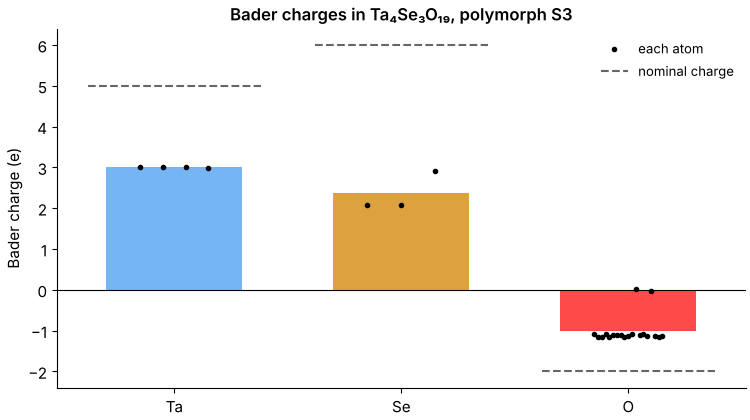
The Bader charge of each atom (dots) and each element's mean (bars), with the assumed nominal charges (dashed).

Neighbours are pairs with no third atom in the sphere that they span, and within 1.2 times either atom's nearest distance, with each distance scaled by the two covalent radii. A contact with under a fifth of the density of the densest one between the same elements is left out, as is one whose line dips twice. Along each pair's straight line the density of all electrons was interpolated, and its least value found. That lies close to the bond critical point of an unbent bond. It is low where closed shells touch, and higher where electrons are shared. Its place divides the distance into two radii.

| Pair | Distance (Å) | In the cell | Least density (e/Å³) | First radius (Å) | Second radius (Å) |
| --- | --- | --- | --- | --- | --- |
| O12–O16 | 1.208 | 1 | 3.735 | 0.60 | 0.60 |
| Se3–O3 | 1.638 | 1 | 1.624 | 0.79 | 0.85 |
| Se3–O1 | 1.645 | 1 | 1.635 | 0.79 | 0.86 |
| Se3–O14 | 1.646 | 1 | 1.636 | 0.79 | 0.86 |
| Se3–O11 | 1.653 | 1 | 1.583 | 0.79 | 0.86 |
| Se2–O7 | 1.670 | 1 | 1.511 | 0.80 | 0.87 |
| Se1–O15 | 1.689 | 1 | 1.456 | 0.81 | 0.88 |
| Se1–O13 | 1.694 | 1 | 1.440 | 0.81 | 0.88 |
| Se1–O8 | 1.700 | 1 | 1.434 | 0.82 | 0.88 |
| Se2–O4 | 1.717 | 1 | 1.389 | 0.82 | 0.89 |
| Se2–O6 | 1.727 | 1 | 1.339 | 0.83 | 0.90 |
| Ta4–O9 | 1.856 | 1 | 1.212 | 0.98 | 0.87 |
| Ta2–O10 | 1.894 | 1 | 1.103 | 1.00 | 0.89 |
| Ta3–O18 | 1.896 | 1 | 1.088 | 1.00 | 0.89 |
| Ta3–O19 | 1.902 | 1 | 1.066 | 1.01 | 0.89 |
| Ta4–O17 | 1.903 | 1 | 1.076 | 1.01 | 0.89 |
| Ta1–O19 | 1.915 | 1 | 1.053 | 1.01 | 0.90 |
| Ta2–O2 | 1.919 | 1 | 1.027 | 1.02 | 0.90 |
| Ta1–O5 | 1.924 | 1 | 1.013 | 1.02 | 0.90 |
| Ta1–O2 | 1.929 | 1 | 1.008 | 1.02 | 0.91 |
| Ta2–O5 | 1.929 | 1 | 1.005 | 1.02 | 0.91 |
| Ta1–O17 | 1.930 | 1 | 1.008 | 1.02 | 0.91 |
| Ta4–O10 | 1.931 | 1 | 0.999 | 1.02 | 0.91 |
| Ta2–O18 | 1.940 | 1 | 0.978 | 1.03 | 0.91 |
| Ta3–O6 | 1.959 | 1 | 0.913 | 1.04 | 0.92 |
| Ta3–O9 | 2.000 | 1 | 0.837 | 1.06 | 0.94 |
| Ta4–O4 | 2.029 | 1 | 0.786 | 1.06 | 0.97 |
| Ta1–O13 | 2.042 | 1 | 0.747 | 1.08 | 0.96 |
| Ta3–O15 | 2.050 | 1 | 0.729 | 1.09 | 0.96 |
| Ta4–O8 | 2.051 | 1 | 0.737 | 1.07 | 0.98 |
| Ta2–O7 | 2.069 | 1 | 0.667 | 1.10 | 0.97 |
| Ta3–O11 | 2.079 | 1 | 0.654 | 1.08 | 1.00 |
| Ta4–O3 | 2.204 | 1 | 0.447 | 1.15 | 1.06 |
| Ta1–O14 | 2.227 | 1 | 0.463 | 1.16 | 1.07 |
| Ta2–O1 | 2.279 | 1 | 0.405 | 1.19 | 1.09 |

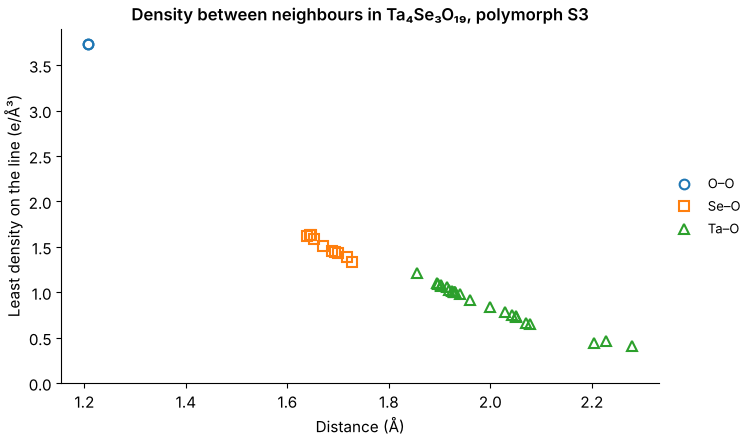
The least electron density on the straight line between each pair of neighbours, against their distance.

This is the density in e/Å³ along the densest contact of each pair of elements, against the share of the way from the first atom to the second.

| Share | O–O, 1.21 Å | Se–O, 1.65 Å | Ta–O, 1.86 Å |
| --- | --- | --- | --- |
| 0.15 | 15.2 | 82.7 | 122 |
| 0.20 | 7.2 | 37.1 | 37.1 |
| 0.25 | 5.58 | 14.7 | 14.6 |
| 0.30 | 4.91 | 5.97 | 7.56 |
| 0.35 | 4.4 | 2.96 | 4.26 |
| 0.40 | 4.03 | 1.96 | 2.5 |
| 0.45 | 3.81 | 1.67 | 1.62 |
| 0.50 | 3.73 | 1.65 | 1.26 |
| 0.55 | 3.81 | 1.78 | 1.24 |
| 0.60 | 4.04 | 2.06 | 1.46 |
| 0.65 | 4.42 | 2.49 | 1.93 |
| 0.70 | 4.93 | 3.13 | 2.69 |
| 0.75 | 5.61 | 3.98 | 3.8 |
| 0.80 | 7.21 | 5.01 | 5.28 |
| 0.85 | 15.3 | 6.89 | 7.15 |

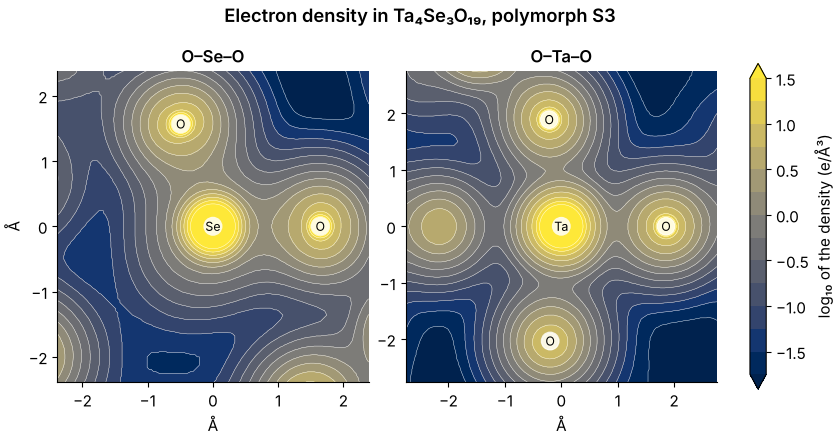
The density of all electrons in planes through O–Se–O and O–Ta–O, with contours a quarter of a decade apart. Atoms within 0.35 Å of a plane are labelled.

The electron localisation function, ELF, is near 1 where electrons pair, 0.5 in a uniform gas, and near 0 between closed shells. It was found from the smooth valence orbitals, as the mean of the two spins', on a grid of 48×48×50 points, so it is only qualitative near a nucleus, and means nothing inside the cores. These are its values along the same lines.

| Share | O–O | Se–O | Ta–O |
| --- | --- | --- | --- |
| 0.25 | 0.47 | 0.69 | 0.84 |
| 0.30 | 0.59 | 0.75 | 0.81 |
| 0.35 | 0.68 | 0.79 | 0.70 |
| 0.40 | 0.76 | 0.80 | 0.51 |
| 0.45 | 0.80 | 0.80 | 0.32 |
| 0.50 | 0.82 | 0.79 | 0.26 |
| 0.55 | 0.80 | 0.79 | 0.37 |
| 0.60 | 0.76 | 0.78 | 0.59 |
| 0.65 | 0.69 | 0.76 | 0.77 |
| 0.70 | 0.59 | 0.70 | 0.82 |
| 0.75 | 0.47 | 0.62 | 0.80 |

| Pair | Mean ELF where the density is least |
| --- | --- |
| O–O | 0.82 |
| Se–O | 0.77 |
| Ta–O | 0.25 |

Its maxima above 0.6 that lie over 0.45 Å from every nucleus mark bonding pairs, lone pairs, or the closed outer shell of an anion or a cation. One this close to a heavy atom can lie inside its core. In a void with almost no density the function is unreliable. Those over 0.5 Å beyond the nearest atom's covalent radius aren't listed. This is the highest beside each site.

| Nearest site | ELF | Fractional position | Distance (Å) | Next nearest | Its distance (Å) |
| --- | --- | --- | --- | --- | --- |
| Se1 | 0.99 | 0.625 0.500 0.420 | 0.79 | O15 | 2.15 |
| Se2 | 0.98 | 0.729 0.708 0.200 | 0.83 | O7 | 2.16 |
| O12 | 0.90 | 0.083 0.729 0.460 | 0.59 | O16 | 1.61 |
| O16 | 0.90 | 0.312 0.625 0.260 | 0.60 | O12 | 1.60 |
| O14 | 0.89 | 0.646 0.604 0.840 | 0.60 | Se3 | 1.89 |
| O1 | 0.89 | 0.833 0.792 0.820 | 0.61 | Se3 | 1.88 |
| O11 | 0.89 | 0.062 0.396 0.600 | 0.62 | Se3 | 1.93 |
| O8 | 0.89 | 0.896 0.125 0.280 | 0.58 | Se1 | 1.97 |
| O4 | 0.89 | 0.042 0.521 0.360 | 0.58 | Se2 | 2.00 |
| O15 | 0.88 | 0.417 0.354 0.420 | 0.57 | Se1 | 1.92 |
| O6 | 0.88 | 0.771 0.812 0.480 | 0.61 | Se2 | 1.97 |
| O7 | 0.88 | 0.021 0.833 0.180 | 0.60 | Se2 | 1.98 |
| O13 | 0.88 | 0.833 0.312 0.600 | 0.62 | Se1 | 1.95 |
| O3 | 0.88 | 0.125 0.396 0.980 | 0.58 | Se3 | 1.86 |
| Ta2 | 0.87 | 0.104 0.833 0.860 | 0.54 | O1 | 1.80 |
| Ta4 | 0.87 | 0.271 0.146 0.160 | 0.50 | O17 | 1.65 |
| Ta1 | 0.87 | 0.604 0.333 0.900 | 0.56 | O2 | 1.81 |
| Ta3 | 0.87 | 0.458 0.021 0.580 | 0.46 | O6 | 1.66 |
| O5 | 0.85 | 0.312 0.500 0.840 | 0.61 | Ta1 | 1.86 |
| O19 | 0.85 | 0.458 0.083 0.780 | 0.59 | Ta3 | 1.92 |
| O9 | 0.85 | 0.312 0.000 0.400 | 0.61 | Ta3 | 1.86 |
| O2 | 0.85 | 0.917 0.146 0.920 | 0.60 | Ta2 | 1.88 |
| O10 | 0.85 | 0.333 0.917 0.040 | 0.58 | Ta4 | 2.05 |
| O17 | 0.85 | 0.500 0.250 0.100 | 0.60 | Ta1 | 2.03 |
| O18 | 0.85 | 0.250 0.854 0.680 | 0.58 | Ta2 | 1.79 |
| Se3 | 0.80 | 0.833 0.521 0.860 | 0.70 | O14 | 0.94 |

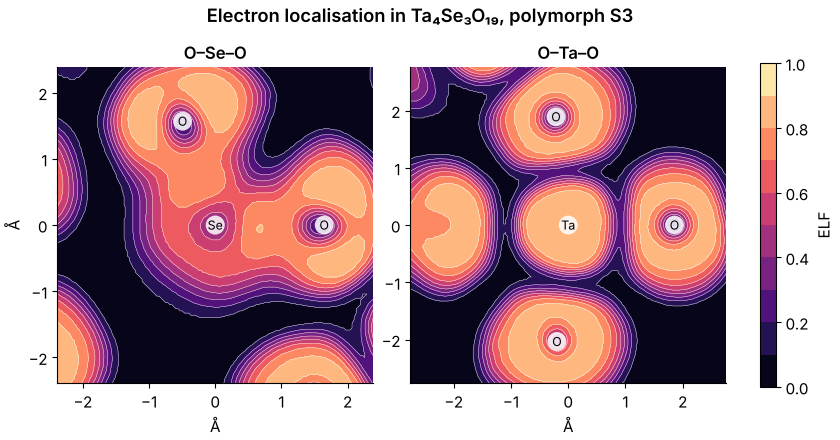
The electron localisation function of the valence electrons in planes through O–Se–O and O–Ta–O. Atoms within 0.35 Å of a plane are labelled, and values inside their cores mean nothing. Any specks or ragged edges where the density is low are numerical noise.

VASP averages an electron's electrostatic energy in the smooth density over a small sphere round each nucleus. Between atoms of one element, a lower energy tends to bind the core electrons more tightly. It isn't a core level, which also feels exchange and correlation, and the true shape of the atom's own shells inside its sphere. So calculated core levels can split by more or less. These are VASP's values in eV, with the atoms in order of atomic number.

```
 average (electrostatic) potential at core
       1-121.2376       2-120.3025       3-121.3665       4-121.1101       5-120.3175
       6-121.3879       7-121.0715       8-120.7190       9-120.6773      10-120.7173
      11-121.5925      12-123.2696      13-120.8135      14-121.2694      15-120.7932
      16-123.2909      17-120.4058      18-120.5953      19-120.6202      20 -61.8388
      21 -62.2768      22 -63.4005      23 -97.8832      24 -98.0169      25 -98.1616
      26 -97.9554
```

| Site | Energy at the core (eV) | Below the element's mean (eV) | Madelung potential of the Bader charges (V) | Of the nominal charges (V) |
| --- | --- | --- | --- | --- |
| Ta1 | -97.883 | -0.12 | -30.49 | -51.14 |
| Ta2 | -98.017 | +0.01 | -30.64 | -53.05 |
| Ta3 | -98.162 | +0.16 | -30.66 | -52.00 |
| Ta4 | -97.955 | -0.05 | -30.38 | -51.46 |
| Se1 | -61.839 | -0.67 | -22.54 | -53.67 |
| Se2 | -62.277 | -0.23 | -21.81 | -51.57 |
| Se3 | -63.401 | +0.90 | -31.17 | -59.62 |
| O1 | -121.238 | +0.10 | +15.37 | +29.78 |
| O2 | -120.302 | -0.83 | +15.53 | +26.03 |
| O3 | -121.367 | +0.23 | +18.24 | +37.89 |
| O4 | -121.110 | -0.02 | +13.96 | +31.43 |
| O5 | -120.317 | -0.82 | +16.22 | +26.94 |
| O6 | -121.388 | +0.25 | +14.35 | +31.81 |
| O7 | -121.072 | -0.06 | +13.67 | +29.72 |
| O8 | -120.719 | -0.42 | +13.47 | +31.53 |
| O9 | -120.677 | -0.46 | +15.29 | +23.18 |
| O10 | -120.717 | -0.42 | +15.10 | +23.62 |
| O11 | -121.593 | +0.46 | +15.92 | +30.36 |
| O12 | -123.270 | +2.13 | -3.94 | -8.71 |
| O13 | -120.814 | -0.32 | +13.94 | +32.01 |
| O14 | -121.269 | +0.13 | +15.72 | +31.73 |
| O15 | -120.793 | -0.34 | +13.80 | +29.63 |
| O16 | -123.291 | +2.16 | -1.92 | -5.37 |
| O17 | -120.406 | -0.73 | +15.21 | +25.44 |
| O18 | -120.595 | -0.54 | +15.81 | +23.87 |
| O19 | -120.620 | -0.51 | +15.63 | +26.87 |

The Madelung potentials are Ewald sums over point charges at the other nuclei. A higher one binds electrons more tightly, but it leaves out the atom's own charge and the shapes of its neighbours, so it need not follow small shifts. Their energy, E = ½ Σ qV, is -16.12 eV per atom with the Bader charges and -57.36 with the nominal ones.

## Thermal expansion and heat capacity of polymorph S3

The phonons here are calculated in the learned interatomic potential that was used for the structure search.

A harmonic crystal doesn't expand. A real one does because its frequencies change with strain, so that straining it can lower the phonons' free energy at the cost of some elastic energy. Two routes are taken. The first expands to first order about the static structure, which gives every direction. The second finds the least of the free energy over several volumes, which also gives the bulk modulus against temperature, but it keeps the static shape of the cell at each volume. Neither includes the change of frequency that the phonons' own amplitudes bring.

### Polymorph S3

The structure (P1, 26 atoms) was taken from DFT and relaxed again in the learned potential, since phonons need a structure at rest in the forces that are used. Its volume went from 13.790 to 13.749 Å³ per atom, a change of −0.3%, and the furthest that an atom moved within the cell was 0.039 Å. The conventional cell is then a = 7.140, b = 7.220 and c = 8.209 Å, with α = 87.9°, β = 73.9° and γ = 62.2°.

The force constants come from moving each of the 26 atoms of the primitive cell by ±0.02 Å along three axes, in a supercell of 2990 atoms whose shortest repeat is 36.1 Å. On a mesh of 10×10×8 wave vectors, which avoids Γ, the frequencies reach 47.52 THz and average 11.80 THz. As interpolated, the lowest is imaginary, at 0.68i THz, and the 0.03% of the modes that are imaginary or under 0.1 THz are left out of every sum.

The softest interpolated modes were calculated again in supercells that hold their wave vectors, which are given in the conventional cell's reciprocal axes.

| q | Atoms in the supercell | Lowest mode as interpolated (THz) | Calculated directly (THz) |
| --- | --- | --- | --- |
| (−1/8, 1/16, −1/16) | 416 | 0.77i | 0.67 |
| (1/8, 0, 1/8) | 208 | 0.62i | 0.51 |

The mesh's modes are spread as follows, per atom of the crystal. Each mode is divided among the elements by their shares of its kinetic energy.

| Frequency (THz) | All | O | Se | Ta |
| --- | --- | --- | --- | --- |
| 0.00 to 1.58 | 0.0880 | 0.0481 | 0.0103 | 0.0295 |
| 1.58 to 3.17 | 0.2819 | 0.1156 | 0.0554 | 0.1109 |
| 3.17 to 4.75 | 0.3575 | 0.1999 | 0.0679 | 0.0897 |
| 4.75 to 6.34 | 0.3140 | 0.1756 | 0.0452 | 0.0932 |
| 6.34 to 7.92 | 0.2479 | 0.1620 | 0.0360 | 0.0498 |
| 7.92 to 9.51 | 0.2344 | 0.1888 | 0.0192 | 0.0264 |
| 9.51 to 11.09 | 0.2394 | 0.2076 | 0.0131 | 0.0187 |
| 11.09 to 12.67 | 0.1726 | 0.1458 | 0.0097 | 0.0171 |
| 12.67 to 14.26 | 0.2172 | 0.1804 | 0.0224 | 0.0144 |
| 14.26 to 15.84 | 0.1154 | 0.1014 | 0.0111 | 0.0028 |
| 15.84 to 17.43 | 0.0569 | 0.0494 | 0.0063 | 0.0012 |
| 17.43 to 19.01 | 0.0964 | 0.0930 | 0.0012 | 0.0022 |
| 19.01 to 20.60 | 0.0312 | 0.0283 | 0.0024 | 0.0004 |
| 20.60 to 22.18 | 0.0643 | 0.0569 | 0.0066 | 0.0008 |
| 22.18 to 23.76 | 0.0596 | 0.0516 | 0.0076 | 0.0004 |
| 23.76 to 25.35 | 0.0424 | 0.0374 | 0.0044 | 0.0006 |
| 25.35 to 26.93 | 0.1106 | 0.0977 | 0.0123 | 0.0005 |
| 26.93 to 28.52 | 0.0791 | 0.0739 | 0.0045 | 0.0007 |
| 28.52 to 30.10 | 0.1091 | 0.1007 | 0.0073 | 0.0012 |
| 30.10 to 31.69 | 0.0426 | 0.0394 | 0.0028 | 0.0004 |
| 45.95 to 47.53 | 0.0385 | 0.0385 | 0.0000 | 0.0000 |

#### Heat capacity and entropy

With x = hν/kT, a mode adds k·x²eˣ/(eˣ − 1)² to the heat capacity, k[x/(eˣ − 1) − ln(1 − e⁻ˣ)] to the entropy, and hν/2 + kT ln(1 − e⁻ˣ) to the free energy. These are averaged over the mesh, and given per atom. The mean square frequency is 221.70 THz², which corresponds to a Debye temperature of (h/k)·√(5⟨ν²⟩/3) = 923 K.

| T (K) | Free energy (meV) | Energy (meV) | Entropy (k) | Cv (k) | Cv (J/(g K)) |
| --- | --- | --- | --- | --- | --- |
| 0 | 73.21 | 73.21 | 0.0000 | 0.0000 | 0.0000 |
| 30 | 73.15 | 73.38 | 0.0874 | 0.1926 | 0.0329 |
| 40 | 73.04 | 73.59 | 0.1594 | 0.3158 | 0.0540 |
| 50 | 72.87 | 73.92 | 0.2437 | 0.4449 | 0.0760 |
| 75 | 72.09 | 75.22 | 0.4841 | 0.7572 | 0.1294 |
| 100 | 70.77 | 77.16 | 0.7408 | 1.0342 | 0.1768 |
| 125 | 68.90 | 79.65 | 0.9978 | 1.2721 | 0.2174 |
| 150 | 66.48 | 82.61 | 1.2481 | 1.4744 | 0.2520 |
| 200 | 60.07 | 89.69 | 1.7184 | 1.7940 | 0.3066 |
| 250 | 51.73 | 97.96 | 2.1455 | 2.0315 | 0.3472 |
| 300 | 41.64 | 107.11 | 2.5325 | 2.2117 | 0.3780 |
| 350 | 29.96 | 116.95 | 2.8843 | 2.3503 | 0.4017 |
| 400 | 16.83 | 127.32 | 3.2055 | 2.4582 | 0.4202 |
| 450 | 2.38 | 138.10 | 3.5001 | 2.5431 | 0.4347 |
| 500 | −13.30 | 149.21 | 3.7717 | 2.6107 | 0.4462 |
| 600 | −47.94 | 172.16 | 4.2570 | 2.7093 | 0.4631 |
| 700 | −86.49 | 195.82 | 4.6800 | 2.7758 | 0.4745 |
| 800 | −128.46 | 219.95 | 5.0539 | 2.8225 | 0.4825 |
| 900 | −173.48 | 244.42 | 5.3884 | 2.8562 | 0.4882 |
| 1000 | −221.23 | 269.15 | 5.6906 | 2.8814 | 0.4925 |

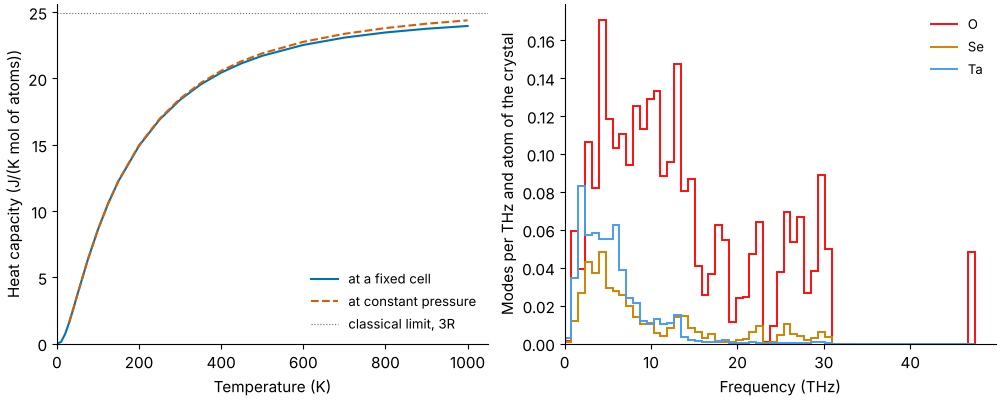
The lattice's heat capacity in S3 (left), and the density of the phonons from which it comes, divided among the elements by their shares of each mode's kinetic energy (right).

#### Stiffness

The cell was strained by ±0.6% in each of the six Voigt directions, with shears as engineering strains, and its atoms were relaxed each time. x, y and z are the Cartesian axes in which the conventional cell's unit vectors are a = (1.000, 0.000, 0.000), b = (0.467, 0.884, 0.000), c = (0.277, −0.104, 0.955). Stresses are in GPa, and positive in tension.

| Strain | xx | yy | zz | yz | xz | xy | Energy (meV/atom) | Largest shift (Å) |
| --- | --- | --- | --- | --- | --- | --- | --- | --- |
| +xx | 0.801 | 0.239 | 0.285 | −0.048 | −0.053 | 0.002 | 0.207 | 0.035 |
| −xx | −0.810 | −0.235 | −0.287 | 0.054 | 0.053 | −0.013 | 0.208 | 0.037 |
| +yy | 0.237 | 0.816 | 0.304 | 0.053 | 0.037 | 0.015 | 0.211 | 0.025 |
| −yy | −0.236 | −0.812 | −0.306 | −0.053 | −0.039 | −0.018 | 0.210 | 0.025 |
| +zz | 0.285 | 0.303 | 0.865 | −0.007 | −0.126 | 0.033 | 0.223 | 0.025 |
| −zz | −0.287 | −0.307 | −0.864 | 0.014 | 0.123 | −0.033 | 0.222 | 0.026 |
| +yz | −0.051 | 0.054 | −0.011 | 0.233 | 0.047 | −0.052 | 0.060 | 0.027 |
| −yz | 0.051 | −0.053 | 0.010 | −0.231 | −0.047 | 0.051 | 0.060 | 0.030 |
| +xz | −0.053 | 0.038 | −0.126 | 0.048 | 0.402 | −0.045 | 0.104 | 0.014 |
| −xz | 0.054 | −0.038 | 0.125 | −0.046 | −0.402 | 0.045 | 0.103 | 0.015 |
| +xy | 0.005 | 0.015 | 0.032 | −0.051 | −0.046 | 0.249 | 0.065 | 0.023 |
| −xy | −0.012 | −0.019 | −0.036 | 0.051 | 0.043 | −0.258 | 0.067 | 0.021 |

Each column of the stiffness is the difference between two such stresses over 0.012. So C₁₁ = (0.801 − (−0.810))/0.012 = 134.3 GPa. Making the matrix symmetric and giving it the relaxed structure's symmetry changes no entry by more than 0.1 GPa.

| C (GPa) | xx | yy | zz | yz | xz | xy |
| --- | --- | --- | --- | --- | --- | --- |
| xx | 134.3 | 39.5 | 47.7 | −8.5 | −8.9 | 1.3 |
| yy | 39.5 | 135.7 | 50.8 | 8.9 | 6.4 | 2.7 |
| zz | 47.7 | 50.8 | 144.1 | −1.7 | −20.9 | 5.6 |
| yz | −8.5 | 8.9 | −1.7 | 38.7 | 7.8 | −8.5 |
| xz | −8.9 | 6.4 | −20.9 | 7.8 | 66.9 | −7.5 |
| xy | 1.3 | 2.7 | 5.6 | −8.5 | −7.5 | 42.3 |

Its least eigenvalue is 30.0 GPa, so it resists every strain. Its inverse is the compliance S, and one over the sum of S's upper left nine entries is the static bulk modulus under even pressure, 75.4 GPa.

#### Grüneisen parameters

The force constants were calculated again in each of the twelve strained cells. A mode with eigenvector e and angular frequency ω then has γᵢ = −⟨e|∂D/∂εᵢ|e⟩/(2ω²) = −∂ln ω/∂εᵢ, where D is the dynamical matrix, and its volume parameter is the mean of γ along x, y and z. The optical modes at Γ are these. Modes within 0.005 THz share their mean. No separate long-range electric term is added to the phonons, so the splitting of longitudinal from transverse optical modes is missing at Γ and rough near it.

| Mode | THz | Mostly | γ xx | γ yy | γ zz | γ volume |
| --- | --- | --- | --- | --- | --- | --- |
| 4 | 1.09 | O 95% | 0.88 | 4.17 | 3.31 | 2.79 |
| 5 | 2.00 | Ta 61% | −0.41 | −1.12 | −1.72 | −1.08 |
| 6 | 2.10 | O 47% | 0.96 | 1.60 | −0.35 | 0.74 |
| 7 | 2.48 | Ta 64% | 0.47 | 1.81 | −0.54 | 0.58 |
| 8 | 2.68 | O 86% | 5.96 | 3.63 | 2.86 | 4.15 |
| 9 | 2.85 | O 45% | 0.50 | −0.15 | 1.08 | 0.48 |
| 10 | 3.24 | O 46% | 1.02 | 0.45 | −0.41 | 0.35 |
| 11 | 3.44 | O 46% | 0.84 | 0.37 | −0.58 | 0.21 |
| 12 | 3.57 | O 46% | 1.21 | 0.96 | 0.73 | 0.97 |
| 13 | 3.83 | O 54% | 0.68 | 0.79 | 0.26 | 0.58 |
| 14 | 3.96 | O 43% | 0.79 | 0.28 | 0.87 | 0.65 |
| 15 | 4.09 | O 75% | 1.98 | 2.34 | 0.60 | 1.64 |
| 16 | 4.25 | O 69% | 0.93 | 1.07 | −0.12 | 0.63 |
| 17 | 4.37 | O 66% | 2.61 | 0.39 | 0.88 | 1.30 |
| 18 | 4.45 | O 54% | 2.91 | 0.58 | 1.19 | 1.56 |
| 19 | 4.67 | O 63% | 1.40 | 0.99 | 0.49 | 0.96 |
| 20 | 4.80 | O 48% | 1.16 | 0.50 | 0.44 | 0.70 |
| 21 | 4.91 | O 60% | 0.81 | 0.99 | −0.43 | 0.46 |
| 22 | 5.00 | O 42% | 0.92 | 0.28 | 0.64 | 0.61 |
| 23 | 5.18 | O 81% | 2.80 | 1.11 | 3.22 | 2.38 |
| 24 | 5.24 | O 44% | 0.69 | 0.70 | 0.27 | 0.55 |
| 25 | 5.79 | Ta 49% | 0.08 | 0.28 | −0.45 | −0.03 |
| 26 | 6.03 | O 46% | 0.00 | 0.03 | −0.01 | 0.01 |
| 27 | 6.13 | O 69% | 0.89 | −0.42 | 0.71 | 0.39 |
| 28 | 6.40 | O 67% | 0.55 | 0.56 | 0.45 | 0.52 |
| 29 | 6.45 | O 72% | −0.62 | 0.48 | −0.78 | −0.31 |
| 30 | 6.63 | O 68% | 0.51 | 0.66 | 0.45 | 0.54 |
| 31 | 7.01 | O 65% | 0.96 | 0.51 | 1.42 | 0.96 |
| 32 | 7.38 | O 76% | −0.22 | 0.61 | 0.36 | 0.25 |
| 33 | 7.49 | O 59% | 0.48 | 0.08 | 0.50 | 0.35 |
| 34 | 7.83 | O 80% | 0.86 | 0.51 | 0.35 | 0.57 |
| 35 | 8.07 | O 86% | −0.08 | −0.14 | 0.45 | 0.08 |
| 36 | 8.31 | O 87% | 0.06 | 0.35 | 0.15 | 0.19 |
| 37 | 8.52 | O 58% | 0.87 | 0.44 | 0.55 | 0.62 |
| 38 | 8.80 | O 85% | 0.37 | 0.46 | 0.18 | 0.34 |
| 39 | 9.01 | O 92% | 0.37 | 0.20 | −0.27 | 0.10 |
| 40 | 9.62 | O 62% | 0.37 | 0.89 | 0.17 | 0.48 |
| 41 | 9.88 | O 77% | 0.25 | 0.29 | 0.11 | 0.21 |
| 42 | 10.02 | O 92% | 0.51 | 0.51 | 0.56 | 0.53 |
| 43 | 10.09 | O 96% | 0.53 | 0.51 | 0.23 | 0.42 |
| 44 | 10.32 | O 89% | 0.61 | 0.73 | 0.57 | 0.63 |
| 45 | 10.62 | O 83% | 1.31 | 0.86 | 0.73 | 0.97 |
| 46 | 10.71 | O 84% | 0.79 | 0.47 | 1.21 | 0.82 |
| 47 | 11.22 | O 90% | 0.66 | 0.46 | 0.53 | 0.55 |
| 48 | 11.87 | O 85% | 0.96 | 0.56 | 0.87 | 0.80 |
| 49 | 12.07 | O 83% | 0.98 | 0.78 | 1.05 | 0.93 |
| 50 | 12.30 | O 83% | 1.02 | 1.12 | 0.89 | 1.01 |
| 51 | 12.57 | O 84% | 0.69 | 0.82 | 0.95 | 0.82 |
| 52 | 12.73 | O 82% | 0.62 | 0.98 | 0.68 | 0.76 |
| 53 | 12.88 | O 84% | 0.81 | 1.03 | 1.10 | 0.98 |
| 54 | 13.17 | O 78% | 0.75 | 1.13 | 0.97 | 0.95 |
| 55 | 13.77 | O 85% | 0.46 | 0.28 | 1.14 | 0.63 |
| 56 | 14.00 | O 79% | 0.41 | 0.14 | 0.51 | 0.36 |
| 57 | 14.53 | O 93% | 0.56 | 0.38 | 0.38 | 0.44 |
| 58 | 14.70 | O 88% | 0.77 | 0.56 | 0.44 | 0.59 |
| 59 | 15.08 | O 85% | 0.84 | 0.41 | 0.75 | 0.67 |
| 60 | 16.35 | O 99% | 1.99 | 3.81 | 0.61 | 2.13 |
| 61 | 16.67 | O 82% | 0.38 | 0.98 | 0.64 | 0.67 |
| 62 | 17.78 | O 97% | 1.41 | 1.17 | 1.77 | 1.45 |
| 63 | 18.34 | O 94% | 0.81 | 1.10 | 1.08 | 1.00 |
| 64 | 18.95 | O 97% | 0.92 | 1.69 | 1.46 | 1.36 |
| 65 | 20.96 | O 88% | 0.39 | 0.60 | 0.98 | 0.66 |
| 66 | 21.42 | O 89% | 0.41 | 0.82 | 1.20 | 0.81 |
| 67 | 22.54 | O 87% | 0.29 | 0.55 | 0.73 | 0.53 |
| 68 | 22.87 | O 86% | 0.66 | 0.46 | 0.56 | 0.56 |
| 69 | 25.71 | O 85% | 0.67 | 0.10 | 0.78 | 0.52 |
| 70 | 26.04 | O 82% | 0.19 | 0.36 | 0.27 | 0.27 |
| 71 | 26.20 | O 90% | 0.60 | 0.15 | 0.29 | 0.35 |
| 72 | 26.94 | O 92% | 0.18 | 0.13 | 0.35 | 0.22 |
| 73 | 27.47 | O 97% | 0.18 | 0.16 | 0.36 | 0.23 |
| 74 | 28.28 | O 94% | 0.19 | 0.24 | 0.38 | 0.27 |
| 75 | 29.85 | O 93% | 0.29 | 0.14 | 0.42 | 0.29 |
| 76 | 30.06 | O 97% | 0.45 | 0.89 | 0.37 | 0.57 |
| 77 | 30.15 | O 91% | 0.29 | 0.02 | 0.45 | 0.25 |
| 78 | 47.51 | O 100% | −0.06 | 0.03 | −0.01 | −0.01 |

Over the whole mesh, with the branches numbered by frequency at each wave vector:

| Branch | Range (THz) | Mean γ | Its standard deviation | Heat capacity at 300 K (k) | Mostly |
| --- | --- | --- | --- | --- | --- |
| 1 | 0.68i to 1.14 | 1.14 | 1.07 | 0.978 | O 75% |
| 2 | 0.04i to 1.75 | 0.18 | 0.66 | 0.994 | Ta 48% |
| 3 | 0.40 to 1.87 | 0.06 | 0.70 | 0.995 | Ta 52% |
| 4 | 1.10 to 2.04 | −0.32 | 0.55 | 0.993 | Ta 55% |
| 5 | 1.81 to 2.32 | −0.08 | 0.47 | 0.991 | Ta 57% |
| 6 | 2.04 to 2.61 | 0.45 | 0.62 | 0.988 | O 42% |
| 7 | 2.36 to 2.75 | 1.69 | 1.08 | 0.986 | O 56% |
| 8 | 2.55 to 2.94 | 1.87 | 1.18 | 0.984 | O 58% |
| 9 | 2.69 to 3.18 | 0.90 | 0.85 | 0.982 | O 47% |
| 10 | 2.84 to 3.41 | 0.38 | 0.33 | 0.979 | O 44% |
| 11 | 3.15 to 3.61 | 0.53 | 0.38 | 0.976 | O 46% |
| 12 | 3.32 to 3.81 | 0.51 | 0.27 | 0.973 | O 42% |
| 13 | 3.56 to 4.02 | 0.75 | 0.29 | 0.970 | O 50% |
| 14 | 3.83 to 4.14 | 0.85 | 0.32 | 0.967 | O 55% |
| 15 | 3.99 to 4.31 | 1.05 | 0.38 | 0.964 | O 62% |
| 16 | 4.12 to 4.39 | 1.09 | 0.38 | 0.962 | O 63% |
| 17 | 4.28 to 4.56 | 1.19 | 0.40 | 0.959 | O 62% |
| 18 | 4.42 to 4.64 | 1.42 | 0.60 | 0.957 | O 66% |
| 19 | 4.54 to 4.82 | 1.12 | 0.55 | 0.954 | O 61% |
| 20 | 4.71 to 5.02 | 0.70 | 0.35 | 0.951 | O 59% |
| 21 | 4.87 to 5.23 | 0.91 | 0.46 | 0.947 | O 62% |
| 22 | 5.04 to 5.44 | 0.73 | 0.45 | 0.944 | O 56% |
| 23 | 5.18 to 5.61 | 0.77 | 0.41 | 0.940 | O 57% |
| 24 | 5.25 to 5.76 | 0.43 | 0.31 | 0.935 | O 50% |
| 25 | 5.67 to 5.96 | 0.35 | 0.23 | 0.931 | O 49% |
| 26 | 5.82 to 6.17 | 0.23 | 0.20 | 0.927 | O 50% |
| 27 | 6.04 to 6.38 | 0.08 | 0.25 | 0.921 | O 63% |
| 28 | 6.20 to 6.62 | 0.22 | 0.30 | 0.917 | O 63% |
| 29 | 6.45 to 6.77 | 0.54 | 0.38 | 0.912 | O 65% |
| 30 | 6.59 to 6.98 | 0.33 | 0.32 | 0.907 | O 62% |
| 31 | 6.87 to 7.31 | 0.42 | 0.15 | 0.900 | O 64% |
| 32 | 7.11 to 7.58 | 0.31 | 0.16 | 0.892 | O 65% |
| 33 | 7.35 to 7.79 | 0.30 | 0.18 | 0.886 | O 69% |
| 34 | 7.73 to 8.12 | 0.45 | 0.26 | 0.877 | O 74% |
| 35 | 7.89 to 8.31 | 0.36 | 0.30 | 0.870 | O 76% |
| 36 | 8.13 to 8.57 | 0.33 | 0.18 | 0.863 | O 77% |
| 37 | 8.42 to 8.96 | 0.36 | 0.20 | 0.855 | O 83% |
| 38 | 8.63 to 9.12 | 0.39 | 0.19 | 0.847 | O 84% |
| 39 | 8.84 to 9.43 | 0.35 | 0.15 | 0.840 | O 83% |
| 40 | 9.24 to 9.74 | 0.18 | 0.14 | 0.829 | O 82% |
| 41 | 9.51 to 9.97 | 0.50 | 0.16 | 0.820 | O 82% |
| 42 | 9.78 to 10.20 | 0.43 | 0.16 | 0.812 | O 88% |
| 43 | 10.10 to 10.44 | 0.47 | 0.11 | 0.803 | O 91% |
| 44 | 10.31 to 10.65 | 0.52 | 0.15 | 0.797 | O 89% |
| 45 | 10.53 to 10.83 | 0.77 | 0.13 | 0.788 | O 88% |
| 46 | 10.75 to 11.24 | 0.66 | 0.12 | 0.778 | O 86% |
| 47 | 11.18 to 11.52 | 0.58 | 0.09 | 0.765 | O 89% |
| 48 | 11.54 to 11.94 | 0.81 | 0.10 | 0.751 | O 83% |
| 49 | 11.71 to 12.29 | 0.98 | 0.04 | 0.739 | O 83% |
| 50 | 12.35 to 12.65 | 0.88 | 0.10 | 0.723 | O 84% |
| 51 | 12.57 to 12.86 | 0.81 | 0.06 | 0.717 | O 86% |
| 52 | 12.73 to 13.01 | 0.78 | 0.10 | 0.710 | O 84% |
| 53 | 12.89 to 13.21 | 0.86 | 0.09 | 0.703 | O 83% |
| 54 | 13.14 to 13.52 | 0.87 | 0.06 | 0.695 | O 82% |
| 55 | 13.61 to 13.85 | 0.71 | 0.06 | 0.679 | O 84% |
| 56 | 13.93 to 14.09 | 0.35 | 0.04 | 0.669 | O 80% |
| 57 | 14.52 to 14.68 | 0.34 | 0.08 | 0.647 | O 93% |
| 58 | 14.71 to 14.86 | 0.71 | 0.07 | 0.639 | O 86% |
| 59 | 15.09 to 15.47 | 0.68 | 0.01 | 0.622 | O 84% |
| 60 | 16.21 to 16.71 | 1.09 | 0.61 | 0.574 | O 86% |
| 61 | 16.59 to 17.79 | 1.39 | 0.42 | 0.549 | O 93% |
| 62 | 17.60 to 18.55 | 1.50 | 0.11 | 0.525 | O 97% |
| 63 | 18.34 to 19.11 | 1.21 | 0.15 | 0.499 | O 95% |
| 64 | 19.05 to 20.96 | 0.93 | 0.13 | 0.449 | O 91% |
| 65 | 20.96 to 21.98 | 0.74 | 0.10 | 0.404 | O 89% |
| 66 | 21.40 to 22.51 | 0.60 | 0.06 | 0.385 | O 87% |
| 67 | 22.46 to 22.87 | 0.55 | 0.02 | 0.369 | O 86% |
| 68 | 23.01 to 25.48 | 0.53 | 0.08 | 0.311 | O 88% |
| 69 | 25.17 to 26.04 | 0.46 | 0.07 | 0.289 | O 86% |
| 70 | 25.89 to 26.27 | 0.33 | 0.04 | 0.277 | O 88% |
| 71 | 26.20 to 26.94 | 0.25 | 0.02 | 0.262 | O 91% |
| 72 | 26.93 to 27.48 | 0.24 | 0.03 | 0.249 | O 95% |
| 73 | 27.47 to 28.10 | 0.32 | 0.03 | 0.239 | O 92% |
| 74 | 28.26 to 29.46 | 0.34 | 0.05 | 0.212 | O 92% |
| 75 | 29.43 to 30.02 | 0.40 | 0.06 | 0.199 | O 92% |
| 76 | 29.72 to 30.19 | 0.33 | 0.08 | 0.193 | O 93% |
| 77 | 30.06 to 30.72 | 0.33 | 0.09 | 0.188 | O 92% |
| 78 | 47.50 to 47.52 | −0.01 | 0.00 | 0.029 | O 100% |

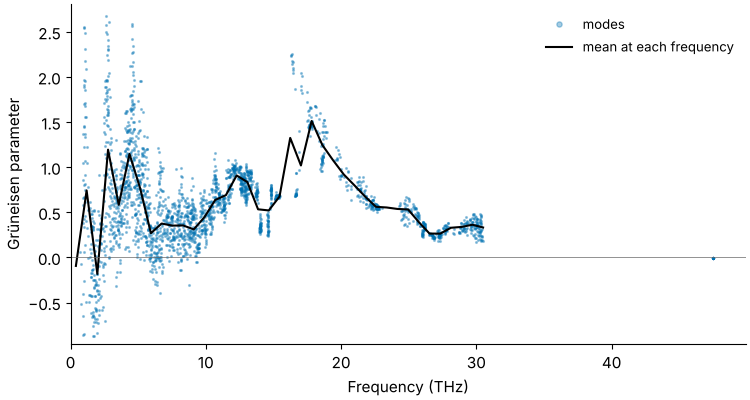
The volume Grüneisen parameters of 2,500 modes of S3 picked at random from the mesh, of which 26 lie outside the plot. A positive one softens as the crystal swells. Modes with a negative one hold 7.7% of the heat capacity at 300 K.

#### Expansion to first order

Warming at a fixed cell builds up a thermal pressure, positive in compression, whose slope with temperature is Σ c·γᵢ/V over the modes, where c is a mode's heat capacity. Letting the cell yield turns that into α = S·Σ c·γ/V. At 300 K, Cv = 2.2117 k per atom and V = 13.749 Å³ per atom, so Cv/V = 2.2209 MPa/K.

| Direction | γ, weighted by heat capacity | Thermal pressure's slope (MPa/K) | α (10⁻⁶/K) |
| --- | --- | --- | --- |
| xx | 0.788 | 1.751 | 11.15 |
| yy | 0.574 | 1.275 | 4.17 |
| zz | 0.534 | 1.187 | 3.20 |
| yz | 0.034 | 0.076 | 5.55 |
| xz | 0.028 | 0.061 | 3.71 |
| xy | 0.219 | 0.487 | 12.26 |

The first three add up to a volume coefficient of 18.5×10⁻⁶/K, and the shears are engineering strains. The tensor's principal values are −0.2, 3.2, 15.5×10⁻⁶/K. Zero-point motion alone swells the static cell by 0.62% in volume. The heat capacity at constant pressure adds T·V·α·C·α, which is 0.0105 k per atom at 300 K.

| T (K) | γ = αBV/Cv | α along a (10⁻⁶/K) | along b | along c | α volume | Volume over the static one (%) | Cp (J/(K mol of atoms)) |
| --- | --- | --- | --- | --- | --- | --- | --- |
| 30 | 0.561 | 0.36 | 0.79 | 1.01 | 1.44 | 0.622 | 1.602 |
| 40 | 0.624 | 1.41 | 1.71 | 1.20 | 2.62 | 0.624 | 2.626 |
| 50 | 0.655 | 2.50 | 2.67 | 1.37 | 3.88 | 0.627 | 3.700 |
| 75 | 0.659 | 4.77 | 4.73 | 1.73 | 6.64 | 0.640 | 6.300 |
| 100 | 0.644 | 6.37 | 6.22 | 2.02 | 8.87 | 0.660 | 8.607 |
| 125 | 0.635 | 7.55 | 7.31 | 2.30 | 10.76 | 0.684 | 10.592 |
| 150 | 0.632 | 8.46 | 8.16 | 2.58 | 12.40 | 0.713 | 12.282 |
| 200 | 0.631 | 9.74 | 9.37 | 3.09 | 15.06 | 0.782 | 14.958 |
| 250 | 0.630 | 10.58 | 10.19 | 3.54 | 17.05 | 0.863 | 16.955 |
| 300 | 0.629 | 11.15 | 10.75 | 3.90 | 18.52 | 0.952 | 18.477 |
| 350 | 0.628 | 11.56 | 11.16 | 4.19 | 19.63 | 1.047 | 19.654 |
| 400 | 0.626 | 11.86 | 11.46 | 4.41 | 20.47 | 1.148 | 20.575 |
| 450 | 0.624 | 12.09 | 11.69 | 4.60 | 21.11 | 1.252 | 21.306 |
| 500 | 0.622 | 12.26 | 11.86 | 4.74 | 21.60 | 1.358 | 21.893 |
| 600 | 0.619 | 12.50 | 12.11 | 4.95 | 22.31 | 1.578 | 22.762 |
| 700 | 0.616 | 12.65 | 12.26 | 5.09 | 22.77 | 1.804 | 23.364 |
| 800 | 0.615 | 12.75 | 12.37 | 5.18 | 23.09 | 2.033 | 23.799 |
| 900 | 0.613 | 12.83 | 12.45 | 5.25 | 23.31 | 2.265 | 24.127 |
| 1000 | 0.612 | 12.88 | 12.50 | 5.31 | 23.48 | 2.499 | 24.383 |

Under 30 K the mesh is too coarse for the few modes that count.

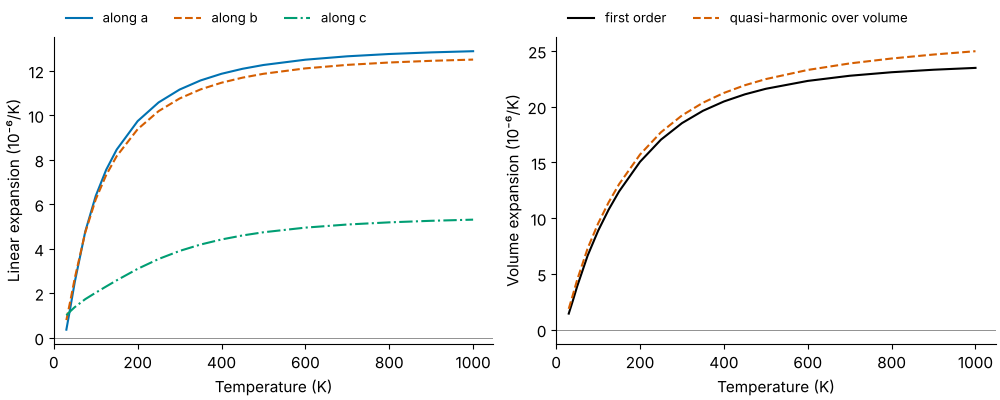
The coefficients of thermal expansion of S3, along the conventional cell's axes to first order (left) and of its volume (right). The quasi-harmonic curve ends where its least free energy leaves the volumes in the fit, or at 1,000 K.

#### The quasi-harmonic approximation over volume

At each of these volumes the cell's shape and the atoms were relaxed in the static potential, and the phonons were calculated again. Energies are in meV per atom, the static one being measured from the static minimum.

| Change (%) | Volume (Å³/atom) | Static energy | Static pressure (GPa) | Lowest mode (THz) | Mean (THz) | Phonons' free energy at 0 K | 300 K | 600 K | 900 K | In the fit |
| --- | --- | --- | --- | --- | --- | --- | --- | --- | --- | --- |
| −3.5 | 13.268 | 4.01 | 2.689 | 0.69i | 12.029 | 74.62 | 43.79 | −44.38 | −168.37 | yes |
| −2.0 | 13.474 | 1.30 | 1.524 | 0.69i | 11.929 | 74.00 | 42.83 | −45.98 | −170.66 | yes |
| −1.0 | 13.612 | 0.33 | 0.759 | 0.68i | 11.866 | 73.61 | 42.24 | −46.96 | −172.06 | yes |
| 0.0 | 13.749 | 0.00 | 0.000 | 0.68i | 11.802 | 73.21 | 41.64 | −47.94 | −173.48 | yes |
| 1.0 | 13.887 | 0.32 | −0.749 | 0.68i | 11.737 | 72.81 | 41.02 | −48.97 | −174.96 | yes |
| 2.0 | 14.024 | 1.28 | −1.485 | 0.69i | 11.673 | 72.41 | 40.39 | −50.03 | −176.48 | yes |
| 3.5 | 14.231 | 3.89 | −2.551 | 0.68i | 11.581 | 71.84 | 39.47 | −51.58 | −178.70 | yes |
| 5.0 | 14.437 | 7.82 | −3.546 | 0.69i | 11.497 | 71.32 | 38.56 | −53.13 | −180.95 | yes |
| 7.0 | 14.712 | 14.94 | −4.721 | 0.71i | 11.402 | 70.73 | 37.42 | −55.11 | −183.82 | yes |
| 9.5 | 15.056 | 24.47 | −5.040 | 0.73i | 11.270 | 69.92 | 34.44 | −60.90 | −192.46 | no |

Modes that are imaginary or under 0.1 THz are left out of the sums, and take their entropy with them. So the fit uses the longest run of volumes round the static one in which a real lowest mode keeps a third of its frequency, the share that is left out changes by under 0.05%, the cell relaxed, and the results lie on smooth curves.

The static energy is fitted by a third-order Birch–Murnaghan curve, which gives the calculated pressures within 0.09 GPa, and the phonons' free energy by a parabola, which misses it at 300 K by at most 0.028 meV per atom. Their sum F is least at the equilibrium volume. There B = V·∂²F/∂V², α = (∂s/∂V)/B with s the entropy, and Cp = Cv + T·V·B·α².

| T (K) | Volume (Å³/atom) | B (GPa) | α volume (10⁻⁶/K) | The same to first order | Cp (J/(K mol of atoms)) |
| --- | --- | --- | --- | --- | --- |
| 0 | 13.8298 | 75.8 | 0.0 | 0.0 | 0.000 |
| 50 | 13.8309 | 75.7 | 4.5 | 3.9 | 3.724 |
| 75 | 13.8330 | 75.6 | 7.3 | 6.6 | 6.328 |
| 100 | 13.8359 | 75.4 | 9.5 | 8.9 | 8.638 |
| 125 | 13.8395 | 75.3 | 11.4 | 10.8 | 10.625 |
| 150 | 13.8435 | 75.2 | 13.0 | 12.4 | 12.316 |
| 200 | 13.8536 | 74.9 | 15.7 | 15.1 | 14.993 |
| 250 | 13.8652 | 74.7 | 17.7 | 17.0 | 16.987 |
| 300 | 13.8782 | 74.4 | 19.2 | 18.5 | 18.505 |
| 350 | 13.8919 | 74.2 | 20.4 | 19.6 | 19.677 |
| 400 | 13.9063 | 74.0 | 21.2 | 20.5 | 20.593 |
| 450 | 13.9215 | 73.8 | 21.9 | 21.1 | 21.319 |
| 500 | 13.9370 | 73.6 | 22.5 | 21.6 | 21.901 |
| 600 | 13.9688 | 73.2 | 23.3 | 22.3 | 22.761 |
| 700 | 14.0020 | 72.8 | 23.9 | 22.8 | 23.355 |
| 800 | 14.0355 | 72.5 | 24.3 | 23.1 | 23.784 |
| 900 | 14.0702 | 72.1 | 24.7 | 23.3 | 24.107 |
| 1000 | 14.1052 | 71.7 | 25.0 | 23.5 | 24.359 |

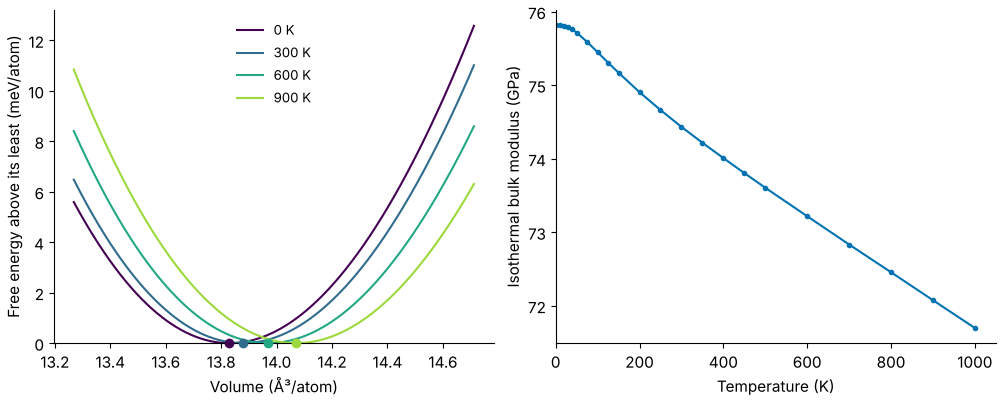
The fitted quasi-harmonic free energy of S3 against volume, each curve measured from its own lowest value, with a dot on each minimum that lies inside the range (left). The bulk modulus is the curvature at the minimum (right).

#### Error bars

The first-order calculation was repeated with a supercell of 1300 atoms, a mesh of 8×6×6 and strains of ±1.0%. Its lowest mode is 0.90i THz. At 300 K the two runs give the following.

| Run | α along a (10⁻⁶/K) | along b | along c | α volume | γ = αBV/Cv | Static B (GPa) | Cp (J/(K mol of atoms)) | Entropy (J/(K mol of atoms)) |
| --- | --- | --- | --- | --- | --- | --- | --- | --- |
| Main | 11.15 | 10.75 | 3.90 | 18.52 | 0.63 | 75.45 | 18.48 | 21.06 |
| Repeated | 11.06 | 10.85 | 4.24 | 18.36 | 0.62 | 75.41 | 18.48 | 21.09 |

The fit over volume was repeated without an outer volume.

| Fit | B (GPa) | α volume (10⁻⁶/K) |
| --- | --- | --- |
| All volumes | 74.43 | 19.21 |
| Without the smallest | 75.25 | 18.76 |
| Without the largest | 74.46 | 19.19 |

| Value | Source | Arithmetic | Change |
| --- | --- | --- | --- |
| Volume expansion, first order (10⁻⁶/K) | supercell, mesh and strain | 18.36 − 18.52 | −0.16 |
| Volume expansion, first order (10⁻⁶/K) | the two theories | 19.21 − 18.52 | 0.69 |
| Volume expansion, quasi-harmonic over volume (10⁻⁶/K) | the two theories | 18.52 − 19.21 | −0.69 |
| Volume expansion, quasi-harmonic over volume (10⁻⁶/K) | the fit's range | 18.76 − 19.21 | −0.45 |
| Grüneisen parameter, αBV/Cv | supercell, mesh and strain | 0.62 − 0.63 | −0.01 |
| Grüneisen parameter, αBV/Cv | the two theories | 0.69 × 0.0340, which is BV/Cv in 10⁶ K | 0.02 |
| Cp (J/(K mol of atoms)) | supercell, mesh and strain | 18.48 − 18.48 | 0.00 |
| Cp (J/(K mol of atoms)) | the expansion's bar | 2 × 0.71/18.87 × 0.09, which is Cp − Cv; 18.87 is the sum of the principal expansions without their signs | 0.01 |
| Vibrational entropy (J/(K mol of atoms)) | supercell, mesh and strain | 21.09 − 21.06 | 0.03 |
| Static bulk modulus (GPa) | supercell, mesh and strain | 75.41 − 75.45 | −0.04 |
| Bulk modulus, quasi-harmonic over volume (GPa) | the fit's range | 75.25 − 74.43 | 0.82 |

A value's bar is the root of the sum of the squares of its changes, and at least one in the last place that is printed.

### The polymorph's values

| At 300 K | Value | Error bar | The bar covers |
| --- | --- | --- | --- |
| Volume expansion, first order (10⁻⁶/K) | 18.5 | ±0.7 | supercell, mesh and strain; the two theories |
| Volume expansion, quasi-harmonic over volume (10⁻⁶/K) | 19.2 | ±0.8 | the two theories; the fit's range |
| Grüneisen parameter, αBV/Cv | 0.63 | ±0.02 | supercell, mesh and strain; the two theories |
| Cp (J/(K mol of atoms)) | 18.48 | ±0.01 | supercell, mesh and strain; the expansion's bar |
| Vibrational entropy (J/(K mol of atoms)) | 21.06 | ±0.03 | supercell, mesh and strain |
| Static bulk modulus (GPa) | 75.4 | ±0.1 | supercell, mesh and strain |
| Bulk modulus, quasi-harmonic over volume (GPa) | 74.4 | ±0.8 | the fit's range |
| Cp (J/(g K)) | 0.380 | ±0.001 | supercell, mesh and strain; the expansion's bar |
| Debye temperature of the hot limit, from the mean square frequency (K) | 923 | not calculated | nothing |

The linear expansion of S3 at 300 K, to first order and in 10⁻⁶/K, is:

| Run | Along a | Along b | Along c | Least principal value | Middle | Greatest |
| --- | --- | --- | --- | --- | --- | --- |
| Main | 11.2 | 10.8 | 3.9 | −0.2 | 3.2 | 15.5 |
| Repeated with other settings | 11.1 | 10.8 | 4.2 | −0.3 | 2.9 | 15.7 |

As a test, six supercells were drawn from the harmonic phonons' own distribution of displacements, with zero-point motion. This is the rms force that the harmonic constants miss in them, as a share of the whole, at the first of 100, 300 and 600 K where it passes 40%. The test's supercell is smaller than the phonons', and has harmonic constants of its own. A large share need not shift an element's mean frequency much.

| T (K) | All atoms of S3 | O | Se | Ta |
| --- | --- | --- | --- | --- |
| 300 | 54% | 62% | 26% | 26% |

No bar covers anharmonicity beyond the quasi-harmonic level or the functional's error. With the force constants interpolated between the supercell's own wave vectors, S3 has imaginary modes down to 0.77i THz, which are left out of any sum that meets them. At q = (−1/8, 1/16, −1/16) in the conventional cell's reciprocal axes, interpolation gives 0.77i THz, and a supercell that holds that wave vector gives 0.67 THz. So that mode is an artefact of the interpolation. False softness tends to overstate the atoms' thermal motion, and makes other values that hang on the lowest modes less sure. The potential has no spins, so magnetic order, its heat capacity and its coupling to the lattice are left out. In S3 54% of the rms force at 300 K isn't harmonic, so its values at that temperature and above are rough. No separate long-range electric term is added to the phonons, so the splitting of longitudinal from transverse optical modes is missing at Γ and rough near it. Values above room temperature assume that the phase survives.

## Thermal conductivity of the lattice of polymorph S3

The phonons here are calculated in the learned interatomic potential that was used for the structure search.

Phonons carry heat in two ways. Each mode travels as a particle until it is scattered, which gives κ = Σ c·v·v·τ/V from its heat capacity c, group velocity v and lifetime τ. Where branches lie closer together than their widths, heat also passes between them like a wave. That second part, the coherence, comes from the terms of the Green–Kubo formula that join two different branches at one wave vector, each weighted by a Lorentzian of their difference in frequency with the sum of their widths. It is negligible in simple crystals, but its share grows with temperature, and it can dominate in large or soft cells. Both need the modes' widths, and so the cubic part of the energy.

### Polymorph S3

The structure (26 atoms in the primitive cell) is at rest in the potential, and its harmonic constants come from a supercell of 2990 atoms.

#### How anharmonic it is

Six supercells were drawn at each temperature from the harmonic phonons' own distribution of displacements, with zero-point motion and without modes under 0.3 THz. The measure is the rms of the force that the harmonic constants miss, over the rms of the whole force. The test's supercell is smaller than the phonons', and has harmonic constants of its own. Perturbation theory is taken here to be rough where that passes 0.4.

| T (K) | All atoms | O | Se | Ta |
| --- | --- | --- | --- | --- |
| 100 | 0.307 | 0.350 | 0.184 | 0.211 |
| 300 | 0.536 | 0.624 | 0.258 | 0.264 |
| 600 | 0.578 | 0.678 | 0.308 | 0.311 |

#### Third-order force constants

Each atom of the primitive cell was moved by ±0.03 Å along each axis, together with each atom within 4.98 Å of it, in a supercell of 130 atoms. That took 35,064 supercells. From the force F on a third atom, Φ = −[F(+,+) − F(+,−) − F(−,+) + F(−,−)]/(4h²), where h is the step. The constants were kept for the 17,738 ordered sets of three atoms, the first in the primitive cell, that all lie within that range of one another. They should not depend on the order of the three, and averaging over the orders changed them by 0.25%. They should also sum to zero over any one atom, since moving the whole crystal costs nothing. The cut-off breaks that rule slightly, and restoring it changed them by 1.57%.

#### Widths

A mode decays into two others, or merges with one, at a rate given by the golden rule, and its width is that rate over 2π. The sum runs over a mesh of 210 wave vectors, of which 106 are distinct, with tetrahedra for the conservation of energy. Natural isotopes add a width that doesn't depend on temperature. Widths here are full widths in THz, and a lifetime is τ = 1/(2π × width). These are the optical modes at Γ. The rule fails for a mode that is wider than its frequency, and overstates the isotopes' width in a flat branch. No separate long-range electric term is added to the phonons, so the splitting of longitudinal from transverse optical modes is missing at Γ and rough near it.

| Mode | THz | Width at 100 K | 300 K | 600 K | From isotopes | Lifetime at 300 K (ps) |
| --- | --- | --- | --- | --- | --- | --- |
| 4 | 1.09 | 0.0416 | 0.1389 | 0.2811 | 0.0001 | 1.15 |
| 5 | 2.00 | 0.0192 | 0.0657 | 0.1346 | 0.0000 | 2.42 |
| 6 | 2.10 | 0.0271 | 0.1064 | 0.2205 | 0.0002 | 1.49 |
| 7 | 2.48 | 0.0216 | 0.0799 | 0.1645 | 0.0001 | 1.99 |
| 8 | 2.68 | 0.0849 | 0.2781 | 0.5622 | 0.0009 | 0.571 |
| 9 | 2.85 | 0.0493 | 0.1630 | 0.3314 | 0.0008 | 0.972 |
| 10 | 3.24 | 0.0361 | 0.1331 | 0.2746 | 0.0001 | 1.19 |
| 11 | 3.44 | 0.0299 | 0.1174 | 0.2455 | 0.0003 | 1.35 |
| 12 | 3.57 | 0.1021 | 0.3211 | 0.6487 | 0.0005 | 0.495 |
| 13 | 3.83 | 0.0446 | 0.1584 | 0.3264 | 0.0003 | 1.00 |
| 14 | 3.96 | 0.0502 | 0.1676 | 0.3421 | 0.0005 | 0.947 |
| 15 | 4.09 | 0.0476 | 0.1636 | 0.3356 | 0.0006 | 0.970 |
| 16 | 4.25 | 0.0376 | 0.1298 | 0.2675 | 0.0011 | 1.22 |
| 17 | 4.37 | 0.0702 | 0.2392 | 0.4879 | 0.0006 | 0.664 |
| 18 | 4.45 | 0.0544 | 0.1901 | 0.3912 | 0.0006 | 0.835 |
| 19 | 4.67 | 0.0440 | 0.1496 | 0.3074 | 0.0012 | 1.06 |
| 20 | 4.80 | 0.0402 | 0.1400 | 0.2896 | 0.0004 | 1.13 |
| 21 | 4.91 | 0.0420 | 0.1581 | 0.3305 | 0.0002 | 1.00 |
| 22 | 5.00 | 0.0366 | 0.1337 | 0.2799 | 0.0004 | 1.19 |
| 23 | 5.18 | 0.1074 | 0.3149 | 0.6310 | 0.0013 | 0.503 |
| 24 | 5.24 | 0.0394 | 0.1350 | 0.2795 | 0.0008 | 1.17 |
| 25 | 5.79 | 0.0577 | 0.1914 | 0.3926 | 0.0005 | 0.830 |
| 26 | 6.03 | 0.0446 | 0.1615 | 0.3386 | 0.0005 | 0.982 |
| 27 | 6.13 | 0.0785 | 0.2668 | 0.5527 | 0.0002 | 0.596 |
| 28 | 6.40 | 0.0428 | 0.1593 | 0.3340 | 0.0012 | 0.991 |
| 29 | 6.45 | 0.0472 | 0.1675 | 0.3480 | 0.0006 | 0.947 |
| 30 | 6.63 | 0.0491 | 0.1859 | 0.3921 | 0.0015 | 0.849 |
| 31 | 7.01 | 0.0687 | 0.2414 | 0.5059 | 0.0011 | 0.656 |
| 32 | 7.38 | 0.0733 | 0.2372 | 0.4898 | 0.0016 | 0.667 |
| 33 | 7.49 | 0.0646 | 0.2054 | 0.4250 | 0.0028 | 0.765 |
| 34 | 7.83 | 0.0869 | 0.2753 | 0.5646 | 0.0005 | 0.577 |
| 35 | 8.07 | 0.0585 | 0.1961 | 0.4122 | 0.0005 | 0.810 |
| 36 | 8.31 | 0.0800 | 0.2550 | 0.5283 | 0.0005 | 0.623 |
| 37 | 8.52 | 0.0729 | 0.2314 | 0.4824 | 0.0006 | 0.686 |
| 38 | 8.80 | 0.0801 | 0.2406 | 0.4921 | 0.0007 | 0.659 |
| 39 | 9.01 | 0.0768 | 0.2322 | 0.4763 | 0.0015 | 0.681 |
| 40 | 9.62 | 0.0688 | 0.2008 | 0.4137 | 0.0014 | 0.787 |
| 41 | 9.88 | 0.0753 | 0.2140 | 0.4347 | 0.0021 | 0.736 |
| 42 | 10.02 | 0.0728 | 0.2101 | 0.4310 | 0.0014 | 0.752 |
| 43 | 10.09 | 0.0580 | 0.1710 | 0.3540 | 0.0002 | 0.929 |
| 44 | 10.32 | 0.0935 | 0.2558 | 0.5174 | 0.0007 | 0.621 |
| 45 | 10.62 | 0.0886 | 0.2415 | 0.4941 | 0.0011 | 0.656 |
| 46 | 10.71 | 0.1136 | 0.3283 | 0.6716 | 0.0013 | 0.483 |
| 47 | 11.22 | 0.0819 | 0.2291 | 0.4746 | 0.0002 | 0.694 |
| 48 | 11.87 | 0.1078 | 0.2899 | 0.6049 | 0.0010 | 0.547 |
| 49 | 12.07 | 0.1044 | 0.2848 | 0.5979 | 0.0033 | 0.552 |
| 50 | 12.30 | 0.1089 | 0.3208 | 0.6879 | 0.0000 | 0.496 |
| 51 | 12.57 | 0.1122 | 0.2738 | 0.5543 | 0.0102 | 0.560 |
| 52 | 12.73 | 0.1278 | 0.3164 | 0.6362 | 0.0030 | 0.498 |
| 53 | 12.88 | 0.1111 | 0.2731 | 0.5490 | 0.0033 | 0.576 |
| 54 | 13.17 | 0.1315 | 0.3248 | 0.6541 | 0.0007 | 0.489 |
| 55 | 13.77 | 0.1044 | 0.2637 | 0.5357 | 0.0147 | 0.572 |
| 56 | 14.00 | 0.1447 | 0.3150 | 0.6170 | 0.0528 | 0.433 |
| 57 | 14.53 | 0.0843 | 0.2136 | 0.4489 | 0.0003 | 0.744 |
| 58 | 14.70 | 0.1051 | 0.2458 | 0.4933 | 0.0000 | 0.647 |
| 59 | 15.08 | 0.1184 | 0.2861 | 0.5810 | 0.0000 | 0.556 |
| 60 | 16.35 | 0.2168 | 0.5492 | 1.1166 | 0.0030 | 0.288 |
| 61 | 16.67 | 0.1296 | 0.3134 | 0.6307 | 0.0516 | 0.436 |
| 62 | 17.78 | 0.2182 | 0.5213 | 1.1018 | 0.0075 | 0.301 |
| 63 | 18.34 | 0.1837 | 0.4572 | 0.9696 | 0.0011 | 0.347 |
| 64 | 18.95 | 0.2394 | 0.5422 | 1.1156 | 0.0005 | 0.293 |
| 65 | 20.96 | 0.1729 | 0.3641 | 0.7098 | 0.0000 | 0.437 |
| 66 | 21.42 | 0.1949 | 0.3968 | 0.7674 | 0.0035 | 0.398 |
| 67 | 22.54 | 0.2071 | 0.3942 | 0.7431 | 0.0046 | 0.399 |
| 68 | 22.87 | 0.1622 | 0.3231 | 0.6192 | 0.0000 | 0.492 |
| 69 | 25.71 | 0.1714 | 0.2948 | 0.5336 | 0.0115 | 0.520 |
| 70 | 26.04 | 0.1394 | 0.2319 | 0.4145 | 0.0641 | 0.538 |
| 71 | 26.20 | 0.1036 | 0.2142 | 0.4098 | 0.0143 | 0.697 |
| 72 | 26.94 | 0.1644 | 0.2709 | 0.4786 | 0.0000 | 0.588 |
| 73 | 27.47 | 0.1648 | 0.2786 | 0.4968 | 0.0001 | 0.571 |
| 74 | 28.28 | 0.2313 | 0.3711 | 0.6460 | 0.0000 | 0.429 |
| 75 | 29.85 | 0.3116 | 0.4320 | 0.7104 | 0.0126 | 0.358 |
| 76 | 30.06 | 0.5328 | 0.7077 | 1.1447 | 0.0149 | 0.220 |
| 77 | 30.15 | 0.3125 | 0.4395 | 0.7257 | 0.0062 | 0.357 |
| 78 | 47.51 | 0.0000 | 0.0000 | 0.0000 | the rule fails | none |

Over the whole mesh at 300 K, with the branches numbered by frequency and the means weighted by heat capacity:

| Branch | Mean THz | Heat capacity (kJ/(m³ K)) | Mean speed (km/s) | Mean width (THz) | Particle conductivity (mW/(m K)) |
| --- | --- | --- | --- | --- | --- |
| 1 | 0.97 | 38.4 | 1.066 | 0.0827 | 1492.4 |
| 2 | 1.35 | 38.3 | 1.372 | 0.0612 | 259.8 |
| 3 | 1.58 | 38.2 | 1.166 | 0.0641 | 90.3 |
| 4 | 1.81 | 38.4 | 0.995 | 0.0706 | 79.7 |
| 5 | 2.09 | 38.3 | 0.878 | 0.0817 | 31.5 |
| 6 | 2.39 | 38.2 | 0.832 | 0.1041 | 27.3 |
| 7 | 2.60 | 38.1 | 0.528 | 0.1640 | 6.2 |
| 8 | 2.75 | 38.0 | 0.506 | 0.1878 | 5.3 |
| 9 | 2.91 | 37.9 | 0.683 | 0.1400 | 10.6 |
| 10 | 3.13 | 37.8 | 0.909 | 0.1216 | 19.5 |
| 11 | 3.36 | 37.7 | 0.660 | 0.1309 | 8.9 |
| 12 | 3.58 | 37.6 | 0.726 | 0.1869 | 8.2 |
| 13 | 3.80 | 37.5 | 0.622 | 0.2000 | 6.1 |
| 14 | 3.99 | 37.3 | 0.523 | 0.1586 | 4.2 |
| 15 | 4.15 | 37.2 | 0.474 | 0.1572 | 4.0 |
| 16 | 4.26 | 37.2 | 0.464 | 0.1496 | 3.5 |
| 17 | 4.41 | 37.1 | 0.488 | 0.1619 | 3.9 |
| 18 | 4.55 | 37.0 | 0.373 | 0.1792 | 2.1 |
| 19 | 4.69 | 36.9 | 0.455 | 0.1677 | 3.2 |
| 20 | 4.86 | 36.7 | 0.531 | 0.1669 | 3.9 |
| 21 | 5.06 | 36.6 | 0.562 | 0.1851 | 4.1 |
| 22 | 5.22 | 36.4 | 0.561 | 0.2059 | 3.9 |
| 23 | 5.39 | 36.3 | 0.545 | 0.2418 | 3.2 |
| 24 | 5.61 | 36.1 | 0.621 | 0.2126 | 5.0 |
| 25 | 5.80 | 36.0 | 0.519 | 0.1779 | 3.7 |
| 26 | 6.00 | 35.8 | 0.494 | 0.1639 | 3.5 |
| 27 | 6.23 | 35.6 | 0.570 | 0.1944 | 4.1 |
| 28 | 6.41 | 35.4 | 0.560 | 0.1931 | 3.8 |
| 29 | 6.59 | 35.2 | 0.490 | 0.2239 | 2.5 |
| 30 | 6.78 | 35.0 | 0.595 | 0.2049 | 3.8 |
| 31 | 7.08 | 34.7 | 0.584 | 0.2041 | 3.8 |
| 32 | 7.36 | 34.4 | 0.658 | 0.2274 | 4.5 |
| 33 | 7.58 | 34.2 | 0.574 | 0.2203 | 3.3 |
| 34 | 7.91 | 33.9 | 0.529 | 0.2537 | 2.4 |
| 35 | 8.13 | 33.6 | 0.566 | 0.2597 | 2.7 |
| 36 | 8.37 | 33.3 | 0.573 | 0.2502 | 2.9 |
| 37 | 8.63 | 33.0 | 0.721 | 0.2336 | 5.3 |
| 38 | 8.90 | 32.7 | 0.556 | 0.2283 | 3.0 |
| 39 | 9.12 | 32.4 | 0.675 | 0.2238 | 4.5 |
| 40 | 9.47 | 32.0 | 0.528 | 0.1990 | 2.7 |
| 41 | 9.73 | 31.7 | 0.495 | 0.2419 | 2.1 |
| 42 | 9.97 | 31.4 | 0.465 | 0.2160 | 1.9 |
| 43 | 10.26 | 31.0 | 0.504 | 0.2204 | 2.3 |
| 44 | 10.44 | 30.8 | 0.470 | 0.2211 | 1.9 |
| 45 | 10.69 | 30.4 | 0.438 | 0.2600 | 1.6 |
| 46 | 10.97 | 30.1 | 0.655 | 0.2645 | 3.3 |
| 47 | 11.36 | 29.5 | 0.469 | 0.2437 | 1.8 |
| 48 | 11.75 | 29.0 | 0.496 | 0.2985 | 1.5 |
| 49 | 12.09 | 28.5 | 0.582 | 0.3142 | 1.9 |
| 50 | 12.52 | 27.9 | 0.361 | 0.3086 | 0.8 |
| 51 | 12.69 | 27.7 | 0.367 | 0.2960 | 0.9 |
| 52 | 12.88 | 27.4 | 0.411 | 0.2824 | 1.0 |
| 53 | 13.07 | 27.2 | 0.360 | 0.2895 | 0.8 |
| 54 | 13.29 | 26.9 | 0.456 | 0.3034 | 1.2 |
| 55 | 13.73 | 26.2 | 0.284 | 0.2831 | 0.4 |
| 56 | 14.01 | 25.8 | 0.185 | 0.3012 | 0.2 |
| 57 | 14.59 | 25.0 | 0.180 | 0.2514 | 0.2 |
| 58 | 14.80 | 24.7 | 0.158 | 0.3090 | 0.2 |
| 59 | 15.27 | 24.0 | 0.461 | 0.2752 | 1.2 |
| 60 | 16.58 | 22.2 | 0.595 | 0.4198 | 2.2 |
| 61 | 17.27 | 21.2 | 1.661 | 0.5214 | 10.6 |
| 62 | 17.94 | 20.3 | 1.305 | 0.5576 | 5.6 |
| 63 | 18.66 | 19.3 | 0.764 | 0.5359 | 1.5 |
| 64 | 20.13 | 17.3 | 1.935 | 0.4913 | 9.1 |
| 65 | 21.52 | 15.6 | 1.373 | 0.4610 | 3.9 |
| 66 | 22.15 | 14.9 | 1.171 | 0.4581 | 3.4 |
| 67 | 22.66 | 14.3 | 0.420 | 0.4043 | 0.5 |
| 68 | 24.74 | 12.0 | 1.892 | 0.4365 | 9.3 |
| 69 | 25.57 | 11.2 | 1.062 | 0.3764 | 2.3 |
| 70 | 26.09 | 10.7 | 0.398 | 0.2884 | 0.4 |
| 71 | 26.71 | 10.1 | 0.744 | 0.2810 | 3.7 |
| 72 | 27.25 | 9.6 | 0.717 | 0.2600 | 1.6 |
| 73 | 27.73 | 9.2 | 0.812 | 0.3021 | 2.0 |
| 74 | 29.00 | 8.2 | 1.574 | 0.4560 | 3.7 |
| 75 | 29.69 | 7.7 | 0.822 | 0.6091 | 0.5 |
| 76 | 29.99 | 7.5 | 0.647 | 0.6094 | 0.4 |
| 77 | 30.28 | 7.3 | 0.774 | 0.7443 | 0.5 |
| 78 | 47.51 | 1.1 | 0.032 | the rule fails | 0.0 |

The heat capacity comes to 2.22 MJ/(m³ K), and the last column to 2.23 W/(m K). The mean mode moves at 0.64 km/s and has a width of 0.23 THz, against a mean spacing between branches of 47.52/78 = 0.61 THz. Weighted by the particle conductivity, the median speed is 9.84 km/s, the median lifetime 18 ps and the median mean free path 195 nm.

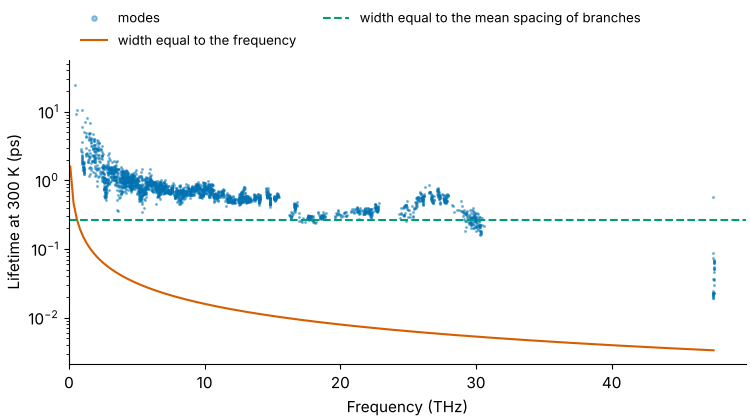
The lifetimes at 300 K of 2,500 modes of S3, picked at random from the mesh's distinct wave vectors. Modes below the dashed line overlap their neighbours, as do some above it where branches crowd. Below the solid line a mode would hardly oscillate, and none of those drawn lies there. The short lifetimes in flat branches from 47.5 THz up are probably artefacts of the rule for isotopes, which fails there.

#### The conductivity

Conductivities are in W/(m K). x, y and z are the Cartesian axes in which the conventional cell's unit vectors are a = (1.000, 0.000, 0.000), b = (0.467, 0.884, 0.000), c = (0.277, −0.104, 0.955).

| T (K) | xx | yy | zz | yz | xz | xy | Mean as particles | Mean between branches | Mean in total | Width ÷ frequency, capped at 100%, mean by heat capacity |
| --- | --- | --- | --- | --- | --- | --- | --- | --- | --- | --- |
| 50 | 24.288 | 17.429 | 26.954 | −1.480 | −16.358 | −4.861 | 22.775 | 0.116 | 22.890 | 0.6% |
| 100 | 8.441 | 6.327 | 9.567 | −0.456 | −5.487 | −1.614 | 7.868 | 0.243 | 8.112 | 1.2% |
| 150 | 5.237 | 4.026 | 6.002 | −0.222 | −3.294 | −0.977 | 4.732 | 0.357 | 5.089 | 1.7% |
| 200 | 3.945 | 3.098 | 4.551 | −0.121 | −2.396 | −0.723 | 3.414 | 0.450 | 3.864 | 2.3% |
| 300 | 2.843 | 2.306 | 3.309 | −0.033 | −1.608 | −0.500 | 2.230 | 0.589 | 2.819 | 3.3% |
| 400 | 2.358 | 1.952 | 2.765 | 0.007 | −1.249 | −0.393 | 1.672 | 0.686 | 2.358 | 4.2% |
| 500 | 2.083 | 1.748 | 2.463 | 0.030 | −1.044 | −0.327 | 1.342 | 0.756 | 2.098 | 5.2% |
| 600 | 1.907 | 1.616 | 2.271 | 0.044 | −0.910 | −0.283 | 1.122 | 0.810 | 1.931 | 6.2% |
| 750 | 1.737 | 1.487 | 2.089 | 0.057 | −0.780 | −0.239 | 0.900 | 0.870 | 1.771 | 7.7% |
| 900 | 1.627 | 1.404 | 1.975 | 0.066 | −0.695 | −0.209 | 0.752 | 0.917 | 1.669 | 9.1% |

At 300 K the principal values are 1.29, 2.43 and 4.74, and the terms between branches give 21% of the mean. From 300 to 600 K the mean goes as T to the power −0.55, where particles with a classical heat capacity would give −1. The value at 50 K hangs on few modes, and is the least sure.

With the heat capacity C, the mean conductivity gives the diffusivity κ/C, which sets how fast a change of temperature spreads, and the effusivity √(κC), which sets how much heat a surface takes up.

| T (K) | κ (W/(m K)) | C (MJ/(m³ K)) | Diffusivity (mm²/s) | Effusivity (W √s/(m² K)) |
| --- | --- | --- | --- | --- |
| 100 | 8.11 | 1.04 | 7.81 | 2900 |
| 300 | 2.82 | 2.22 | 1.27 | 2500 |
| 600 | 1.93 | 2.72 | 0.710 | 2290 |

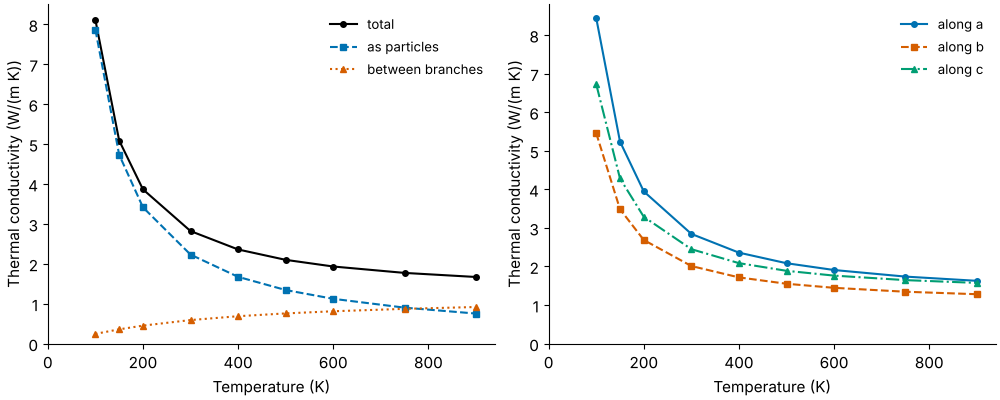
The lattice's thermal conductivity of S3, from the first run (on a mesh, with Lorentzian lines), as the mean over directions with its two parts (left), and in total along the conventional cell's axes (right).

#### Which phonons carry it

| Frequency (THz) | Particle conductivity at 300 K (mW/(m K)) |
| --- | --- |
| 0.00 to 2.38 | 1969.7 |
| 2.38 to 4.75 | 97.0 |
| 4.75 to 7.13 | 44.7 |
| 7.13 to 9.51 | 31.2 |
| 9.51 to 11.88 | 17.6 |
| 11.88 to 14.26 | 7.1 |
| 14.26 to 16.64 | 3.7 |
| 16.64 to 19.01 | 17.8 |
| 19.01 to 21.39 | 10.8 |
| 21.39 to 23.76 | 6.1 |
| 23.76 to 26.14 | 12.0 |
| 26.14 to 28.52 | 7.8 |
| 28.52 to 30.89 | 4.7 |
| 30.89 to 33.27 | 0.0 |
| 33.27 to 35.65 | 0.0 |
| 35.65 to 38.02 | 0.0 |
| 38.02 to 40.40 | 0.0 |
| 40.40 to 42.78 | 0.0 |
| 42.78 to 45.15 | 0.0 |
| 45.15 to 47.53 | 0.0 |

| Mean free path up to (nm) | Share of the particle conductivity |
| --- | --- |
| 0.24 | 0.4% |
| 0.48 | 2.5% |
| 0.96 | 7.1% |
| 1.9 | 11.0% |
| 3.9 | 14.9% |
| 7.7 | 18.7% |
| 15 | 22.2% |
| 31 | 26.3% |
| 62 | 33.6% |
| 124 | 41.4% |
| 247 | 41.4% |

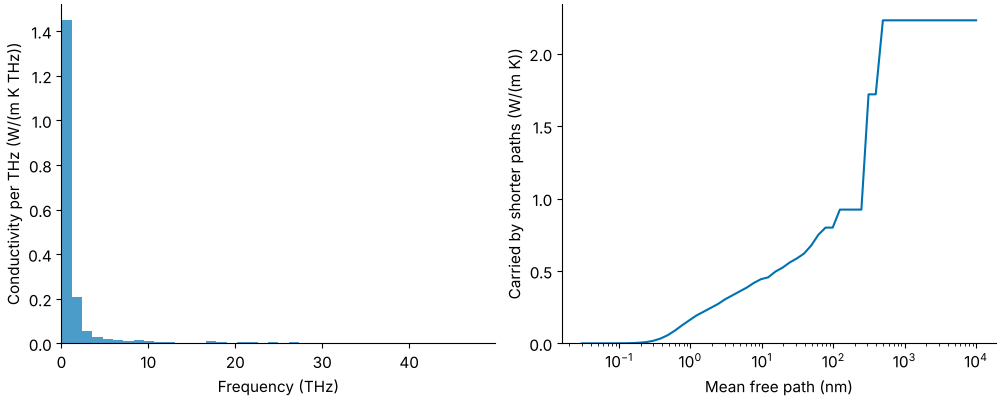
Which phonons of S3 carry the particle part of the conductivity at 300 K, by frequency (left) and accumulated over mean free path (right). Half of it comes from under 0.5 THz, and half from paths shorter than 195 nm.

Walls a distance L apart add a rate of about v/L to each mode. This is the mean conductivity with them, taking the terms between branches as unchanged, beside that of an isotopically pure crystal.

| T (K) | Large crystal | L = 10 nm | L = 30 nm | L = 100 nm | L = 1,000 nm | No isotopes |
| --- | --- | --- | --- | --- | --- | --- |
| 100 | 8.11 | 0.965 | 1.45 | 2.24 | 5.02 | 8.12 |
| 300 | 2.82 | 1.09 | 1.31 | 1.66 | 2.48 | 2.82 |
| 600 | 1.93 | 1.16 | 1.30 | 1.50 | 1.84 | 1.96 |

#### Convergence

At 300 K, as means over directions in W/(m K):

| Run | Wave vectors | Range of the constants (Å) | As particles | Between branches | Total |
| --- | --- | --- | --- | --- | --- |
| Main | 210 | 4.98 | 2.230 | 0.589 | 2.819 |
| Coarser mesh | 100 | 4.98 | 0.957 | 0.559 | 1.516 |
| Coarser mesh and shorter range | 100 | 4.09 | 0.888 | 0.574 | 1.462 |

The runs' differences give an error bar on the mean at 300 K. Where the finer mesh gives more, what a mesh misses is taken to go as its spacing.

| Source | Arithmetic | Change (W/(m K)) |
| --- | --- | --- |
| Mesh, carried on to an endless one | (2.819 − 1.516)/(∛(210/100) − 1) | 4.644 |
| Range of the constants | 1.462 − 1.516 | −0.054 |

The root of the sum of their squares is 4.644 W/(m K).

A finite mesh misses the longest sound waves, and relaxation times treat collisions that keep the crystal momentum as if they resisted the flow. Both tend to make the value too low, and leaving out four-phonon scattering and defects makes it too high.

### The polymorph's values

At 300 K the mean is 3 ± 5 W/(m K). That bar is the mean's alone, and covers the mesh and the range of the third-order constants, but those constants weren't tested against DFT for S3. It doesn't cover the harmonic supercell's size, four-phonon scattering, the shift of frequencies with temperature or defects, which may matter more.

At 300 K S3 conducts 2.84, 2.01 and 2.45 W/(m K) along its conventional axes a, b and c. Half of its particle part comes from mean free paths under 195 nm, and grains of 30 nm would bring the mean down to 1.31 W/(m K).

In S3 a coarser mesh changes the value at 300 K by −46%, so it isn't converged to better than that. In S3 a single mode and its images carry 23% of the particle part, which a finer mesh may change. With the force constants interpolated between the supercell's own wave vectors, S3 has imaginary modes down to 0.77i THz, which are left out of any sum that meets them. At q = (−1/8, 1/16, −1/16) in the conventional cell's reciprocal axes, interpolation gives 0.77i THz, and a supercell that holds that wave vector gives 0.67 THz. So that mode is an artefact of the interpolation. False softness tends to overstate the atoms' thermal motion, and makes other values that hang on the lowest modes less sure. The potential has no spins, so magnetic order, its heat capacity and its coupling to the lattice are left out. In S3 54% of the rms force at 300 K isn't harmonic, so its values at that temperature and above are rough. No separate long-range electric term is added to the phonons, so the splitting of longitudinal from transverse optical modes is missing at Γ and rough near it. The values are for a perfect crystal, and assume that the phase survives at each temperature.



Further known sources of error: the form of the fit or interpolation.

## Powder patterns and thermal motion of polymorph S3

DFT here is VASP in r²SCAN+rVV10.

The phonons here are calculated in the learned interatomic potential that was used for the structure search.

A powder pattern is how a laboratory would recognise the phase. The lines' places follow from the cell by Bragg's law, λ = 2d sin θ, and their strengths from the structure factor F = Σ f·exp(−2π² g·U·g)·exp(2πi g·r), summed over the atoms. Here g is the reciprocal vector of length 1/d, r an atom's place, U its tensor of mean square displacements, and f its scattering strength. For X-rays f starts at the atomic number and falls with sin θ/λ, and for neutrons it's a fixed length, which doesn't grow with the atomic number. Both come from standard tables for neutral, natural atoms. The wavelength is set to λ = 1.5406 Å (copper Kα₁) throughout.

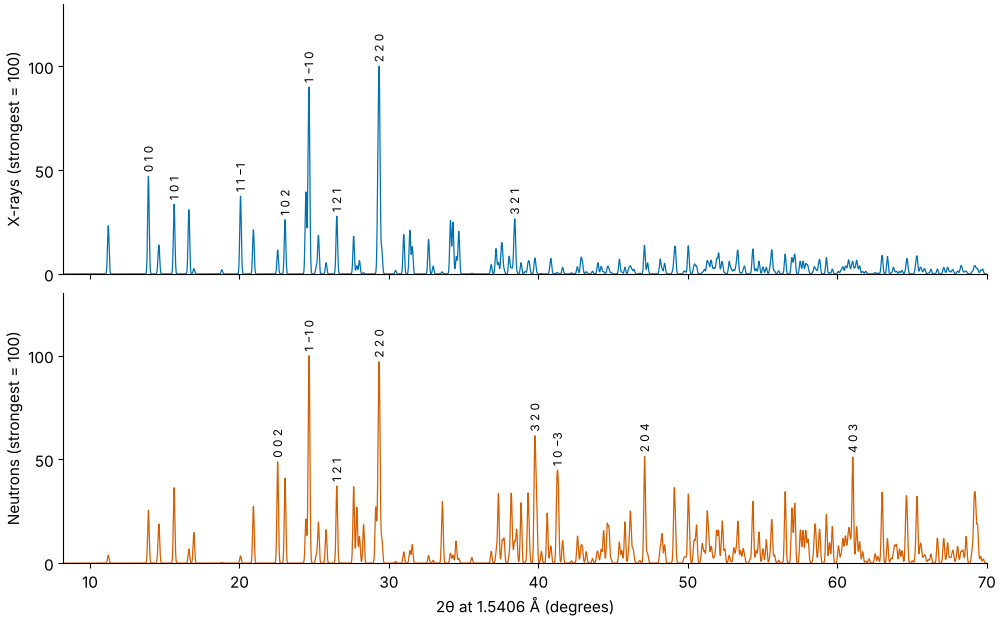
The calculated powder pattern of S3, for X-rays (top) and neutrons (bottom). Lines are given a full width of 0.12°, and some strong peaks are labelled, in the conventional cell of S3, by the reflection that adds the most at their top.

### Polymorph S3

DFT's static cell, in P1, has a = 7.149, b = 7.225 and c = 8.223 Å, with α = 87.9°, β = 74.0° and γ = 62.0°. The thermal strain comes from the learned potential's phonons in twelve strained cells. To first order it is the elastic compliance times Σ E·γ/V, where E is a mode's energy with its zero-point part, γ its Grüneisen tensor and V the volume. At 300 K that gives 0.47%, 0.46% and 0.24% along a, b and c. The cell then has a = 7.182, b = 7.258 and c = 8.243 Å, with α = 87.7°, β = 74.0° and γ = 61.8°, which is 1.0% larger in volume. The fractional coordinates are left as DFT's.

#### Thermal motion

An atom of mass m has U = Σ E·e·e*/(m·ω²), averaged over the mesh's wave vectors and summed over the branches, where E is a mode's energy with its zero-point part and e the atom's part of its eigenvector. These come from the learned potential's harmonic phonons, on a mesh of 10×10×8. A finite mesh misses a little of the longest waves' motion. At 300 K the distinct sites have the following, in Å², with B = 8π²U for the mean.

| Element and Wyckoff letter | x | y | z | Least U | Middle | Greatest | Mean U | B |
| --- | --- | --- | --- | --- | --- | --- | --- | --- |
| O a | 0.9290 | 0.7357 | 0.8219 | 0.0054 | 0.0081 | 0.0197 | 0.0111 | 0.87 |
| O a | 0.8702 | 0.1113 | 0.8898 | 0.0044 | 0.0096 | 0.0131 | 0.0090 | 0.71 |
| O a | 0.0382 | 0.3995 | 0.9981 | 0.0053 | 0.0139 | 0.0149 | 0.0114 | 0.90 |
| O a | 0.0177 | 0.4966 | 0.3061 | 0.0061 | 0.0091 | 0.0138 | 0.0097 | 0.76 |
| O a | 0.3371 | 0.5646 | 0.8609 | 0.0047 | 0.0082 | 0.0172 | 0.0100 | 0.79 |
| O a | 0.6979 | 0.8493 | 0.4459 | 0.0050 | 0.0119 | 0.0182 | 0.0117 | 0.92 |
| O a | 0.9637 | 0.8268 | 0.1417 | 0.0052 | 0.0119 | 0.0221 | 0.0131 | 1.03 |
| O a | 0.8920 | 0.2076 | 0.2768 | 0.0056 | 0.0090 | 0.0209 | 0.0119 | 0.94 |
| O a | 0.3000 | 0.0770 | 0.3621 | 0.0046 | 0.0090 | 0.0137 | 0.0091 | 0.72 |
| O a | 0.2497 | 0.9730 | 0.0285 | 0.0052 | 0.0088 | 0.0104 | 0.0082 | 0.64 |
| O a | 0.1016 | 0.3490 | 0.6574 | 0.0056 | 0.0095 | 0.0161 | 0.0104 | 0.82 |
| O a | 0.1526 | 0.7547 | 0.4411 | 0.0231 | 0.0584 | 0.1653 | 0.0823 | 6.49 |
| O a | 0.7571 | 0.2906 | 0.6059 | 0.0060 | 0.0083 | 0.0349 | 0.0164 | 1.29 |
| O a | 0.6902 | 0.5357 | 0.8811 | 0.0051 | 0.0075 | 0.0170 | 0.0099 | 0.78 |
| O a | 0.4913 | 0.2856 | 0.4342 | 0.0049 | 0.0095 | 0.0185 | 0.0110 | 0.87 |
| O a | 0.2994 | 0.6939 | 0.3083 | 0.0214 | 0.0287 | 0.1677 | 0.0726 | 5.73 |
| O a | 0.4371 | 0.2434 | 0.0674 | 0.0050 | 0.0086 | 0.0145 | 0.0094 | 0.74 |
| O a | 0.2897 | 0.9063 | 0.6865 | 0.0046 | 0.0097 | 0.0120 | 0.0088 | 0.69 |
| O a | 0.5009 | 0.1309 | 0.7420 | 0.0047 | 0.0094 | 0.0121 | 0.0087 | 0.69 |
| Se a | 0.6678 | 0.3794 | 0.4337 | 0.0043 | 0.0082 | 0.0121 | 0.0082 | 0.65 |
| Se a | 0.8178 | 0.7113 | 0.2457 | 0.0059 | 0.0068 | 0.0079 | 0.0069 | 0.54 |
| Se a | 0.9438 | 0.5019 | 0.8380 | 0.0038 | 0.0047 | 0.0056 | 0.0047 | 0.37 |
| Ta a | 0.5886 | 0.2938 | 0.8515 | 0.0038 | 0.0048 | 0.0053 | 0.0047 | 0.37 |
| Ta a | 0.1309 | 0.8623 | 0.9039 | 0.0038 | 0.0044 | 0.0060 | 0.0047 | 0.37 |
| Ta a | 0.4033 | 0.0775 | 0.5646 | 0.0041 | 0.0048 | 0.0061 | 0.0050 | 0.39 |
| Ta a | 0.1926 | 0.2009 | 0.1828 | 0.0042 | 0.0051 | 0.0059 | 0.0050 | 0.40 |

| T (K) | Mean U of O | Mean U of Se | Mean U of Ta |
| --- | --- | --- | --- |
| 0 | 0.0043 | 0.0013 | 0.0008 |
| 100 | 0.0073 | 0.0025 | 0.0018 |
| 200 | 0.0123 | 0.0045 | 0.0033 |
| 300 | 0.0176 | 0.0066 | 0.0049 |
| 400 | 0.0230 | 0.0087 | 0.0064 |
| 600 | 0.0341 | 0.0129 | 0.0096 |
| 900 | 0.0508 | 0.0193 | 0.0144 |

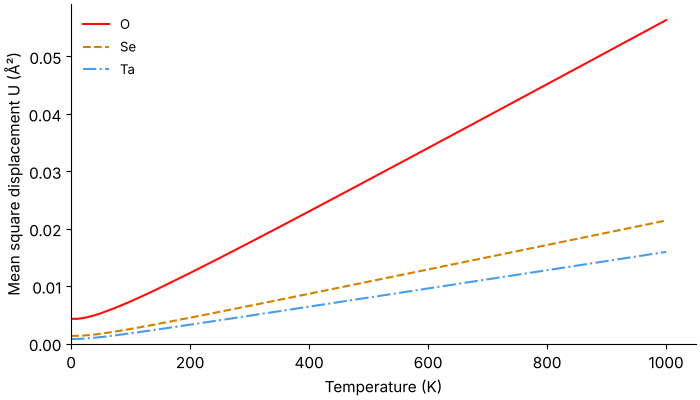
The harmonic mean square displacement along one direction in S3, averaged over directions and over each element's atoms. What remains at 0 K is zero-point motion.

#### The strongest X-ray line, worked through

For 1 −1 0, d = 3.6063 Å, so 2θ = 24.67° and sin θ/λ = 0.1386 per Å. Each element's sum is over its atoms in the calculated cell of 26, and holds their phases and thermal factors.

| Element | f (electrons) | Sum, real part | Imaginary part |
| --- | --- | --- | --- |
| O | 6.66 | −2.779 | 2.268 |
| Se | 29.70 | −0.387 | 1.926 |
| Ta | 66.03 | 0.144 | 2.771 |

Adding f times each sum gives |F| = 256.1 electrons. The line's strength is |F|² times the number of equivalent reflections, 2, times the Lorentz and polarisation factor (1 + cos²2θ)/(sin²θ·cos θ) = 41.0. Neutrons have the same form without the factor 1 + cos²2θ.

#### Lines

From 2θ = 3.1° to 70°, 293 distinct reflections reach 1% of the strongest for X-rays or for neutrons. These are the 150 strongest. Reflections that overlap are listed apart.

| h k l | d (Å) | 2θ (°) | Equivalents | X-ray F (electrons) | X-ray strength (strongest = 100) | Neutron F (fm) | Neutron strength (strongest = 100) |
| --- | --- | --- | --- | --- | --- | --- | --- |
| 0 0 1 | 7.8778 | 11.22 | 2 | 69.6 | 37.2 | 5.1 | 4.6 |
| 0 1 0 | 6.3619 | 13.91 | 2 | 123.2 | 75.4 | 16.2 | 30.7 |
| 1 0 0 | 6.0558 | 14.62 | 2 | 65.8 | 19.4 | 13.7 | 20.2 |
| 1 0 1 | 5.6654 | 15.63 | 2 | 117.1 | 53.8 | 21.6 | 43.8 |
| 1 1 1 | 5.3322 | 16.61 | 2 | 119.8 | 49.7 | 9.9 | 8.1 |
| 0 1 −1 | 5.2273 | 16.95 | 2 | 35.3 | 4.1 | 14.9 | 17.8 |
| 1 1 −1 | 4.4205 | 20.07 | 2 | 160.1 | 60.1 | 8.6 | 4.2 |
| 1 0 −1 | 4.2406 | 20.93 | 2 | 126.0 | 34.1 | 25.0 | 33.0 |
| 0 0 2 | 3.9389 | 22.56 | 2 | 100.3 | 18.5 | 35.9 | 58.8 |
| 1 0 2 | 3.8556 | 23.05 | 2 | 154.3 | 41.9 | 33.6 | 49.4 |
| 1 1 2 | 3.6391 | 24.44 | 2 | 201.3 | 63.0 | 25.5 | 25.4 |
| 1 −1 1 | 3.6142 | 24.61 | 2 | 204.5 | 64.0 | 29.2 | 32.8 |
| 1 −1 0 | 3.6063 | 24.67 | 2 | 256.1 | 100.0 | 51.0 | 100.0 |
| 0 1 −2 | 3.5199 | 25.28 | 2 | 143.2 | 29.7 | 25.5 | 23.8 |
| 2 1 0 | 3.4514 | 25.79 | 2 | 79.1 | 8.7 | 23.4 | 19.3 |
| 1 2 1 | 3.3595 | 26.51 | 2 | 184.4 | 44.5 | 36.6 | 44.8 |
| 1 2 −1 | 3.2248 | 27.64 | 2 | 155.9 | 29.1 | 37.9 | 44.4 |
| 0 1 2 | 3.2008 | 27.85 | 2 | 73.0 | 6.3 | 32.7 | 32.5 |
| 0 2 0 | 3.1809 | 28.03 | 2 | 94.6 | 10.4 | 22.6 | 15.4 |
| 2 0 1 | 3.1507 | 28.30 | 2 | 29.1 | 1.0 | 27.5 | 22.4 |
| 0 2 −1 | 3.0643 | 29.12 | 2 | 12.6 | 0.2 | 33.9 | 32.1 |
| 1 1 −2 | 3.0497 | 29.26 | 2 | 221.4 | 52.0 | 31.9 | 28.2 |
| 2 1 2 | 3.0437 | 29.32 | 2 | 241.4 | 61.6 | 40.7 | 45.7 |
| 2 2 0 | 3.0395 | 29.36 | 2 | 260.8 | 71.7 | 44.0 | 53.2 |
| 2 2 1 | 3.0380 | 29.38 | 2 | 114.1 | 13.7 | 20.6 | 11.7 |
| 1 −1 2 | 3.0366 | 29.39 | 2 | 128.8 | 17.5 | 21.5 | 12.7 |
| −1 1 1 | 3.0226 | 29.53 | 2 | 121.0 | 15.3 | 21.5 | 12.6 |
| 2 1 −1 | 2.8833 | 30.99 | 2 | 179.9 | 30.4 | 16.2 | 6.6 |
| 0 2 1 | 2.8468 | 31.40 | 2 | 191.7 | 33.5 | 17.3 | 7.3 |
| 2 0 2 | 2.8327 | 31.56 | 2 | 152.0 | 20.9 | 21.1 | 10.7 |
| 1 2 2 | 2.7403 | 32.65 | 2 | 178.2 | 26.6 | 14.0 | 4.4 |
| 2 2 −1 | 2.6692 | 33.55 | 2 | 43.2 | 1.5 | 22.9 | 11.3 |
| 2 2 2 | 2.6661 | 33.59 | 2 | 15.1 | 0.2 | 35.4 | 26.8 |
| 0 0 3 | 2.6259 | 34.12 | 2 | 231.9 | 41.0 | 16.7 | 5.8 |
| 0 2 −2 | 2.6136 | 34.28 | 2 | 229.4 | 39.7 | 15.0 | 4.7 |
| 1 1 3 | 2.5987 | 34.48 | 2 | 53.7 | 2.1 | 22.1 | 10.0 |
| 1 2 −2 | 2.5969 | 34.51 | 2 | 124.0 | 11.4 | 12.3 | 3.1 |
| 2 0 −1 | 2.5851 | 34.67 | 2 | 211.3 | 32.9 | 11.5 | 2.7 |
| 2 −1 1 | 2.4179 | 37.15 | 2 | 159.9 | 16.2 | 5.9 | 0.6 |
| 1 −1 3 | 2.4073 | 37.32 | 2 | 117.8 | 8.7 | 47.8 | 40.3 |
| −1 1 2 | 2.3956 | 37.51 | 2 | 156.1 | 15.1 | 9.2 | 1.5 |
| 1 3 0 | 2.3912 | 37.58 | 2 | 161.0 | 16.0 | 26.3 | 12.1 |
| 1 −2 0 | 2.3841 | 37.70 | 2 | 71.4 | 3.1 | 27.9 | 13.5 |
| 3 1 1 | 2.3634 | 38.04 | 2 | 150.5 | 13.6 | 15.2 | 3.9 |
| 0 2 2 | 2.3558 | 38.17 | 2 | 70.1 | 2.9 | 44.2 | 33.2 |
| 2 0 3 | 2.3522 | 38.23 | 2 | 67.1 | 2.7 | 28.0 | 13.2 |
| 2 3 0 | 2.3444 | 38.36 | 2 | 147.1 | 12.8 | 16.8 | 4.7 |
| 0 1 3 | 2.3415 | 38.41 | 2 | 165.3 | 16.1 | 19.7 | 6.5 |
| 3 2 1 | 2.3400 | 38.44 | 2 | 188.8 | 20.9 | 14.4 | 3.5 |
| 2 −1 0 | 2.3337 | 38.55 | 2 | 46.7 | 1.3 | 33.8 | 19.0 |
| 2 3 1 | 2.3170 | 38.84 | 2 | 123.0 | 8.7 | 46.2 | 35.1 |
| 1 3 −1 | 2.2908 | 39.30 | 2 | 86.9 | 4.2 | 37.8 | 23.0 |
| 2 −1 2 | 2.2899 | 39.32 | 2 | 74.7 | 3.1 | 32.0 | 16.4 |
| 1 3 1 | 2.2855 | 39.39 | 2 | 115.9 | 7.5 | 22.8 | 8.3 |
| 3 2 0 | 2.2660 | 39.75 | 2 | 108.0 | 6.4 | 58.1 | 53.1 |
| 3 1 0 | 2.2624 | 39.81 | 2 | 91.8 | 4.6 | 42.2 | 27.9 |
| 1 1 −3 | 2.2583 | 39.89 | 2 | 11.9 | 0.1 | 41.6 | 27.1 |
| 3 2 2 | 2.2209 | 40.59 | 2 | 13.8 | 0.1 | 43.8 | 29.1 |
| 2 2 3 | 2.2073 | 40.85 | 2 | 128.5 | 8.5 | 21.2 | 6.8 |
| 1 0 −3 | 2.1876 | 41.24 | 2 | 46.7 | 1.1 | 53.1 | 41.6 |
| 2 3 −1 | 2.1830 | 41.32 | 2 | 23.6 | 0.3 | 45.7 | 30.7 |
| 1 2 3 | 2.1824 | 41.34 | 2 | 2.9 | 0.0 | 24.8 | 9.0 |
| −1 2 1 | 2.1682 | 41.62 | 2 | 102.4 | 5.2 | 30.0 | 13.1 |
| 2 0 −2 | 2.1203 | 42.61 | 2 | 90.9 | 3.9 | 23.3 | 7.6 |
| 3 0 1 | 2.1089 | 42.85 | 2 | 155.7 | 11.2 | 24.9 | 8.5 |
| 0 3 −1 | 2.1044 | 42.94 | 2 | 131.7 | 8.0 | 24.5 | 8.2 |
| 1 3 2 | 2.0402 | 44.36 | 2 | 63.3 | 1.7 | 37.9 | 18.6 |
| 2 −1 3 | 2.0302 | 44.59 | 2 | 69.1 | 2.0 | 37.0 | 17.6 |
| 3 1 −1 | 2.0247 | 44.72 | 2 | 74.6 | 2.3 | 36.6 | 17.1 |
| 0 3 1 | 1.9954 | 45.42 | 2 | 168.0 | 11.4 | 31.3 | 12.2 |
| 3 2 3 | 1.9800 | 45.79 | 2 | 113.6 | 5.1 | 44.2 | 24.0 |
| 1 −2 3 | 1.9652 | 46.15 | 2 | 117.4 | 5.4 | 48.7 | 28.7 |
| 1 −1 4 | 1.9284 | 47.09 | 2 | 190.5 | 13.5 | 35.1 | 14.4 |
| 2 0 4 | 1.9278 | 47.10 | 2 | 120.8 | 5.4 | 51.2 | 30.6 |
| 0 2 3 | 1.9274 | 47.11 | 2 | 99.3 | 3.7 | 37.1 | 16.1 |
| −1 1 3 | 1.9200 | 47.31 | 2 | 152.0 | 8.5 | 21.3 | 5.3 |
| 3 0 3 | 1.8885 | 48.15 | 2 | 178.1 | 11.2 | 27.6 | 8.6 |
| −1 2 2 | 1.8840 | 48.27 | 2 | 101.7 | 3.6 | 38.5 | 16.6 |
| 3 3 −1 | 1.8776 | 48.44 | 2 | 154.0 | 8.3 | 30.9 | 10.6 |
| 2 −2 1 | 1.8545 | 49.09 | 2 | 175.5 | 10.4 | 59.5 | 38.6 |
| 2 3 3 | 1.8518 | 49.16 | 2 | 224.4 | 17.0 | 35.9 | 14.0 |
| 2 2 −3 | 1.8219 | 50.02 | 2 | 251.2 | 20.5 | 57.2 | 34.5 |
| 2 2 4 | 1.8196 | 50.09 | 2 | 96.8 | 3.0 | 33.6 | 11.9 |
| −2 1 2 | 1.8095 | 50.39 | 2 | 93.7 | 2.8 | 27.4 | 7.8 |
| 2 −2 2 | 1.8071 | 50.46 | 2 | 138.9 | 6.1 | 29.3 | 8.9 |
| 2 −2 0 | 1.8031 | 50.58 | 2 | 135.1 | 5.8 | 45.6 | 21.6 |
| 0 3 2 | 1.7898 | 50.98 | 2 | 61.6 | 1.2 | 28.2 | 8.1 |
| 1 −3 1 | 1.7800 | 51.28 | 2 | 141.0 | 6.1 | 39.8 | 16.1 |
| 3 2 −2 | 1.7799 | 51.29 | 2 | 105.1 | 3.4 | 34.0 | 11.7 |
| 1 1 −4 | 1.7764 | 51.40 | 2 | 156.3 | 7.5 | 35.5 | 12.7 |
| 1 3 −3 | 1.7717 | 51.54 | 2 | 159.8 | 7.7 | 24.3 | 5.9 |
| 0 2 −4 | 1.7599 | 51.91 | 2 | 85.1 | 2.2 | 28.3 | 8.0 |
| 1 4 0 | 1.7597 | 51.92 | 2 | 146.7 | 6.4 | 30.0 | 9.0 |
| 1 −3 0 | 1.7558 | 52.04 | 2 | 156.2 | 7.2 | 34.0 | 11.4 |
| 3 1 −2 | 1.7548 | 52.08 | 2 | 176.2 | 9.2 | 28.1 | 7.8 |
| 3 −1 2 | 1.7474 | 52.31 | 2 | 136.7 | 5.5 | 45.2 | 20.1 |
| 0 3 −3 | 1.7424 | 52.47 | 2 | 45.1 | 0.6 | 28.6 | 8.0 |
| 4 1 1 | 1.7335 | 52.76 | 2 | 181.0 | 9.4 | 21.5 | 4.5 |
| 4 1 2 | 1.7241 | 53.08 | 2 | 94.1 | 2.5 | 30.0 | 8.6 |
| 3 2 4 | 1.7159 | 53.35 | 2 | 213.0 | 12.7 | 46.6 | 20.7 |
| 1 4 1 | 1.7057 | 53.69 | 2 | 89.4 | 2.2 | 29.0 | 7.9 |
| 1 −2 4 | 1.6878 | 54.31 | 2 | 148.2 | 5.9 | 38.4 | 13.6 |
| 4 3 2 | 1.6863 | 54.36 | 2 | 238.1 | 15.2 | 53.5 | 26.4 |
| 2 3 −3 | 1.6613 | 55.25 | 2 | 138.1 | 4.9 | 38.8 | 13.6 |
| 3 4 2 | 1.6515 | 55.60 | 2 | 238.4 | 14.5 | 48.7 | 21.1 |
| 3 4 −1 | 1.6273 | 56.51 | 2 | 246.4 | 14.9 | 66.3 | 38.2 |
| 3 0 −2 | 1.6154 | 56.96 | 2 | 164.8 | 6.6 | 56.4 | 27.3 |
| 2 4 −2 | 1.6124 | 57.07 | 2 | 168.8 | 6.9 | 32.5 | 9.0 |
| 2 1 5 | 1.6103 | 57.16 | 2 | 233.2 | 13.0 | 61.3 | 32.0 |
| 0 2 4 | 1.6004 | 57.54 | 2 | 145.2 | 5.0 | 41.9 | 14.8 |
| 4 2 −1 | 1.5964 | 57.70 | 2 | 162.0 | 6.2 | 35.6 | 10.6 |
| 2 3 4 | 1.5959 | 57.72 | 2 | 129.1 | 3.9 | 32.3 | 8.7 |
| 0 4 −1 | 1.5920 | 57.87 | 2 | 117.1 | 3.2 | 29.8 | 7.4 |
| 1 −3 3 | 1.5917 | 57.89 | 2 | 130.3 | 4.0 | 34.7 | 10.1 |
| 1 4 2 | 1.5877 | 58.05 | 2 | 110.8 | 2.8 | 37.1 | 11.5 |
| −3 1 1 | 1.5774 | 58.46 | 2 | 149.7 | 5.1 | 38.2 | 12.0 |
| 0 0 5 | 1.5756 | 58.54 | 2 | 58.4 | 0.8 | 45.6 | 17.1 |
| 0 1 −5 | 1.5686 | 58.82 | 2 | 207.4 | 9.7 | 46.7 | 17.7 |
| 4 3 −1 | 1.5579 | 59.27 | 2 | 239.3 | 12.7 | 59.2 | 28.2 |
| −2 1 3 | 1.5529 | 59.48 | 2 | 63.3 | 0.9 | 38.5 | 11.9 |
| 4 4 1 | 1.5485 | 59.66 | 2 | 131.1 | 3.7 | 51.6 | 21.3 |
| 0 4 −2 | 1.5322 | 60.37 | 2 | 159.8 | 5.4 | 41.6 | 13.6 |
| 0 4 1 | 1.5280 | 60.55 | 2 | 161.4 | 5.5 | 40.9 | 13.0 |
| 1 3 −4 | 1.5233 | 60.75 | 2 | 198.4 | 8.2 | 39.4 | 12.1 |
| 4 2 4 | 1.5218 | 60.82 | 2 | 122.8 | 3.1 | 38.9 | 11.7 |
| 4 4 0 | 1.5198 | 60.91 | 2 | 72.9 | 1.1 | 31.1 | 7.5 |
| 1 3 4 | 1.5171 | 61.03 | 2 | 75.3 | 1.2 | 32.3 | 8.0 |
| 4 0 3 | 1.5169 | 61.04 | 2 | 177.4 | 6.5 | 82.4 | 52.3 |
| −2 2 2 | 1.5113 | 61.29 | 2 | 168.1 | 5.8 | 44.0 | 14.8 |
| 4 1 4 | 1.5068 | 61.49 | 2 | 173.4 | 6.1 | 40.2 | 12.3 |
| 0 2 −5 | 1.4753 | 62.95 | 2 | 161.0 | 5.0 | 34.7 | 8.9 |
| 1 2 5 | 1.4741 | 63.01 | 2 | 233.4 | 10.5 | 65.9 | 32.0 |
| 2 0 −4 | 1.4669 | 63.35 | 2 | 231.3 | 10.2 | 42.6 | 13.2 |
| 2 −3 2 | 1.4569 | 63.84 | 2 | 81.9 | 1.3 | 35.2 | 9.0 |
| 2 4 −3 | 1.4544 | 63.96 | 2 | 97.2 | 1.8 | 32.5 | 7.6 |
| 1 −2 5 | 1.4503 | 64.16 | 2 | 100.2 | 1.9 | 33.6 | 8.1 |
| 4 4 −1 | 1.4417 | 64.59 | 2 | 15.5 | 0.0 | 51.1 | 18.5 |
| 1 4 3 | 1.4404 | 64.66 | 2 | 222.3 | 9.0 | 51.5 | 18.8 |
| 2 5 1 | 1.4280 | 65.29 | 2 | 171.9 | 5.3 | 35.2 | 8.7 |
| −3 1 2 | 1.4269 | 65.34 | 2 | 159.5 | 4.5 | 60.0 | 25.2 |
| 3 −2 0 | 1.4232 | 65.54 | 2 | 122.6 | 2.7 | 32.5 | 7.3 |
| 1 −4 1 | 1.4013 | 66.69 | 2 | 149.3 | 3.8 | 46.2 | 14.5 |
| 4 1 −2 | 1.3933 | 67.13 | 2 | 144.5 | 3.5 | 39.0 | 10.2 |
| 5 2 3 | 1.3890 | 67.36 | 2 | 154.4 | 4.0 | 36.8 | 9.1 |
| 1 5 −1 | 1.3767 | 68.04 | 2 | 112.4 | 2.1 | 37.1 | 9.1 |
| 2 5 2 | 1.3667 | 68.61 | 2 | 106.9 | 1.8 | 48.0 | 15.1 |
| 2 1 6 | 1.3575 | 69.15 | 2 | 154.2 | 3.8 | 60.3 | 23.4 |
| 4 5 1 | 1.3558 | 69.24 | 2 | 110.6 | 1.9 | 55.2 | 19.6 |
| 1 5 1 | 1.3541 | 69.34 | 2 | 113.7 | 2.0 | 37.2 | 8.9 |
| 2 −2 5 | 1.3534 | 69.38 | 2 | 89.4 | 1.3 | 34.9 | 7.8 |

### Limits

As a test, six supercells were drawn from the harmonic phonons' own distribution of displacements, with zero-point motion. This is the rms force that the harmonic constants miss in them, as a share of the whole, at the first of 100, 300 and 600 K where it passes 40%. The test's supercell is smaller than the phonons', and has harmonic constants of its own. A large share need not shift an element's mean frequency much.

| T (K) | All atoms of S3 | O | Se | Ta |
| --- | --- | --- | --- | --- |
| 300 | 54% | 62% | 26% | 26% |

Texture, absorption, anomalous scattering and diffuse scattering are left out. The neutron pattern is the nuclei's alone, with no magnetic lines. With the force constants interpolated between the supercell's own wave vectors, S3 has imaginary modes down to 0.77i THz, which are left out of any sum that meets them. At q = (−1/8, 1/16, −1/16) in the conventional cell's reciprocal axes, interpolation gives 0.77i THz, and a supercell that holds that wave vector gives 0.67 THz. So that mode is an artefact of the interpolation. False softness tends to overstate the atoms' thermal motion, and makes other values that hang on the lowest modes less sure. In S3 54% of the rms force at 300 K isn't harmonic, so its values at that temperature and above are rough. No separate long-range electric term is added to the phonons, so the splitting of longitudinal from transverse optical modes is missing at Γ and rough near it.

## Local structure and the atoms' vibrations of polymorph S3

The phonons here are calculated in the learned interatomic potential that was used for the structure search.

Total scattering and X-ray absorption fine structure see distances between atoms, blurred by vibration. Neighbours tend to move together, so the blur is less than their separate motions would give. For two atoms joined by the unit vector d, the mean square relative displacement is σ² = d·U₁·d + d·U₂·d − 2⟨(d·u₁)(d·u₂)⟩, where U is an atom's own mean square displacement and the last term is summed over all the phonons with their phases.

### Polymorph S3

The phonons are the learned potential's, from a supercell of 2990 atoms and a mesh of 10×10×8 wave vectors. Distances are those of its static structure, with no thermal expansion.

#### Near contacts

Each row is a set of contacts that symmetry makes equal, in the first shell of its two elements. Two elements are listed if their shortest distance is within 1.25 times the larger of their nearest-neighbour distances. A shell ends at the widest gap in their distances that begins within 1.35 times the shortest. σ² is in Å². The last column is the share of the two atoms' separate motion at 300 K that their moving together removes.

| Pair | Length (Å) | In the primitive cell | σ² at 20 K | σ² at 100 K | σ² at 200 K | σ² at 300 K | σ² at 450 K | σ² at 600 K | Correlation |
| --- | --- | --- | --- | --- | --- | --- | --- | --- | --- |
| O–O | 1.207 | 1 | 0.0013 | 0.0013 | 0.0013 | 0.0013 | 0.0013 | 0.0014 | 100% |
| Se–O | 1.621 | 1 | 0.0014 | 0.0014 | 0.0014 | 0.0014 | 0.0016 | 0.0018 | 86% |
| Se–O | 1.631 | 1 | 0.0015 | 0.0015 | 0.0015 | 0.0015 | 0.0017 | 0.0019 | 85% |
| Se–O | 1.633 | 1 | 0.0015 | 0.0015 | 0.0015 | 0.0015 | 0.0017 | 0.0019 | 84% |
| Se–O | 1.636 | 1 | 0.0014 | 0.0015 | 0.0015 | 0.0015 | 0.0017 | 0.0019 | 86% |
| Se–O | 1.658 | 1 | 0.0015 | 0.0015 | 0.0016 | 0.0017 | 0.0019 | 0.0022 | 87% |
| Se–O | 1.675 | 1 | 0.0016 | 0.0016 | 0.0017 | 0.0018 | 0.0020 | 0.0024 | 85% |
| Se–O | 1.681 | 1 | 0.0016 | 0.0016 | 0.0017 | 0.0018 | 0.0021 | 0.0024 | 93% |
| Se–O | 1.687 | 1 | 0.0016 | 0.0017 | 0.0017 | 0.0018 | 0.0021 | 0.0024 | 89% |
| Se–O | 1.702 | 1 | 0.0017 | 0.0017 | 0.0018 | 0.0019 | 0.0022 | 0.0026 | 88% |
| Se–O | 1.711 | 1 | 0.0017 | 0.0018 | 0.0018 | 0.0020 | 0.0023 | 0.0027 | 86% |
| Ta–O | 1.843 | 1 | 0.0016 | 0.0016 | 0.0017 | 0.0019 | 0.0023 | 0.0028 | 81% |
| Ta–O | 1.883 | 1 | 0.0018 | 0.0019 | 0.0020 | 0.0023 | 0.0029 | 0.0035 | 76% |
| Ta–O | 1.885 | 1 | 0.0018 | 0.0019 | 0.0020 | 0.0023 | 0.0028 | 0.0034 | 79% |
| Ta–O | 1.888 | 1 | 0.0018 | 0.0019 | 0.0022 | 0.0025 | 0.0032 | 0.0039 | 75% |
| Ta–O | 1.899 | 1 | 0.0019 | 0.0019 | 0.0021 | 0.0025 | 0.0031 | 0.0038 | 76% |
| Ta–O | 1.920 | 1 | 0.0019 | 0.0020 | 0.0023 | 0.0027 | 0.0035 | 0.0043 | 68% |
| Ta–O | 1.921 | 1 | 0.0019 | 0.0020 | 0.0024 | 0.0028 | 0.0036 | 0.0045 | 67% |
| Ta–O | 1.921 | 1 | 0.0020 | 0.0021 | 0.0025 | 0.0030 | 0.0038 | 0.0048 | 67% |
| Ta–O | 1.921 | 1 | 0.0019 | 0.0020 | 0.0024 | 0.0028 | 0.0036 | 0.0045 | 71% |
| Ta–O | 1.924 | 1 | 0.0020 | 0.0020 | 0.0023 | 0.0027 | 0.0034 | 0.0042 | 75% |
| Ta–O | 1.926 | 1 | 0.0020 | 0.0021 | 0.0024 | 0.0029 | 0.0037 | 0.0046 | 67% |
| Ta–O | 1.934 | 1 | 0.0019 | 0.0020 | 0.0022 | 0.0025 | 0.0032 | 0.0039 | 76% |
| Ta–O | 1.947 | 1 | 0.0020 | 0.0022 | 0.0025 | 0.0030 | 0.0038 | 0.0048 | 71% |
| Ta–O | 1.955 | 1 | 0.0019 | 0.0020 | 0.0023 | 0.0026 | 0.0033 | 0.0041 | 76% |
| Ta–O | 2.013 | 1 | 0.0022 | 0.0023 | 0.0028 | 0.0035 | 0.0046 | 0.0058 | 65% |
| Ta–O | 2.028 | 1 | 0.0022 | 0.0023 | 0.0027 | 0.0032 | 0.0041 | 0.0052 | 73% |
| Ta–O | 2.034 | 1 | 0.0023 | 0.0024 | 0.0028 | 0.0034 | 0.0045 | 0.0057 | 69% |
| Ta–O | 2.050 | 1 | 0.0023 | 0.0024 | 0.0028 | 0.0034 | 0.0045 | 0.0057 | 70% |
| Ta–O | 2.051 | 1 | 0.0024 | 0.0025 | 0.0029 | 0.0036 | 0.0048 | 0.0061 | 65% |
| Ta–O | 2.061 | 1 | 0.0023 | 0.0025 | 0.0031 | 0.0039 | 0.0053 | 0.0067 | 64% |
| Ta–O | 2.082 | 1 | 0.0023 | 0.0025 | 0.0030 | 0.0037 | 0.0049 | 0.0063 | 69% |
| Ta–O | 2.199 | 1 | 0.0023 | 0.0027 | 0.0038 | 0.0050 | 0.0069 | 0.0089 | 52% |
| Ta–O | 2.210 | 1 | 0.0029 | 0.0033 | 0.0044 | 0.0057 | 0.0079 | 0.0102 | 48% |
| Ta–O | 2.283 | 1 | 0.0033 | 0.0039 | 0.0055 | 0.0073 | 0.0103 | 0.0134 | 34% |

Where a shell is narrow, a measurement sees its thermal σ² and the static variance of its lengths added together. By kind, and split at any gap of over 0.2 Å, these are:

| Pair | Contacts in the primitive cell | Mean length (Å) | Static variance (Å²) | Thermal σ² at 20 K (Å²) | At 300 K | Range of lengths (Å) | Range of σ² at 300 K |
| --- | --- | --- | --- | --- | --- | --- | --- |
| O–O | 1 | 1.207 | 0.0000 | 0.0013 | 0.0013 | 1.207 to 1.207 | 0.0013 to 0.0013 |
| Se–O | 10 | 1.663 | 0.0009 | 0.0016 | 0.0017 | 1.621 to 1.711 | 0.0014 to 0.0020 |
| Ta–O | 24 | 1.991 | 0.0125 | 0.0021 | 0.0033 | 1.843 to 2.283 | 0.0019 to 0.0073 |

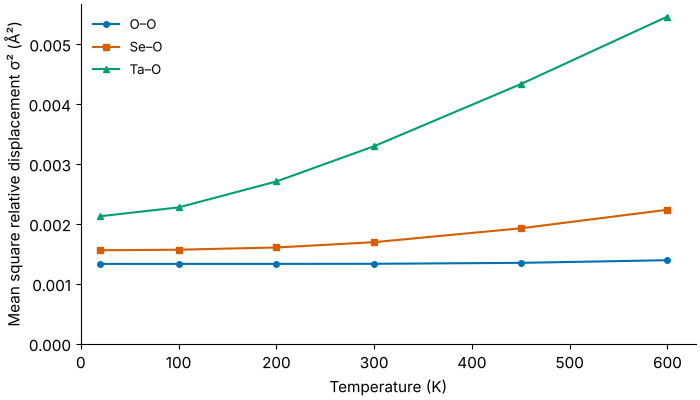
The mean σ² of each kind of near contact in S3. A stiff bond has a small value that rises slowly.

#### Pair distribution

Every pair within 13.5 Å adds a Gaussian of variance σ² at its distance. With ρᵢⱼ(r) the pairs of two elements per Å and per atom, each counted from both of its atoms, ρ the atoms per Å³ and w an element's weight, G(r) = Σ wᵢ·wⱼ·ρᵢⱼ(r)/(⟨w⟩²·r) − 4πr·ρ. Here ρ = 1/13.749. For X-rays w is taken as the atomic number, and for neutrons it is the natural element's scattering length in pymatgen's table. At 300 K, in 1/Å²:

| r (Å) | X-rays | neutrons |
| --- | --- | --- |
| 1.20 | −1.00 | −0.50 |
| 1.30 | −1.18 | −1.17 |
| 1.40 | −1.28 | −1.28 |
| 1.50 | −1.37 | −1.36 |
| 1.60 | −0.29 | 0.80 |
| 1.70 | 0.06 | 1.56 |
| 1.80 | −0.69 | −0.82 |
| 1.90 | 3.39 | 2.27 |
| 2.00 | 1.54 | 0.80 |
| 2.10 | −0.23 | −0.59 |
| 2.20 | −1.26 | −1.42 |
| 2.30 | −1.69 | −1.76 |
| 2.40 | −2.06 | −1.87 |
| 2.50 | −2.05 | −1.05 |
| 2.60 | −1.80 | 0.84 |
| 2.70 | −1.70 | 1.80 |
| 2.80 | −1.86 | 1.30 |
| 2.90 | −2.07 | 0.37 |
| 3.00 | −2.26 | −0.58 |
| 3.10 | −2.30 | −1.06 |
| 3.20 | −2.05 | −1.11 |
| 3.30 | −0.27 | −0.60 |
| 3.40 | 2.19 | 0.08 |
| 3.50 | 2.23 | 0.08 |
| 3.60 | 3.17 | −0.17 |
| 3.70 | 6.45 | 0.24 |
| 3.80 | 5.23 | 0.56 |
| 3.90 | −0.53 | 0.33 |
| 4.00 | −1.18 | 0.35 |
| 4.10 | −0.71 | 0.19 |
| 4.20 | −0.41 | 0.00 |
| 4.30 | −0.70 | 0.02 |
| 4.40 | −0.49 | 0.28 |
| 4.50 | −0.37 | 0.37 |
| 4.60 | −0.47 | 0.32 |
| 4.70 | −0.81 | 0.17 |
| 4.80 | −1.02 | −0.15 |
| 4.90 | −0.73 | −0.15 |
| 5.00 | 0.81 | 0.42 |
| 5.10 | 1.67 | 0.70 |
| 5.20 | −0.54 | 0.36 |
| 5.30 | −1.53 | 0.17 |
| 5.40 | −0.79 | 0.10 |
| 5.50 | −0.42 | 0.15 |
| 5.60 | −0.42 | 0.04 |
| 5.70 | 0.11 | −0.30 |
| 5.80 | 0.11 | −0.72 |
| 5.90 | 0.25 | −0.77 |
| 6.00 | 0.87 | −0.80 |
| 6.10 | 0.05 | −1.14 |
| 6.20 | −1.15 | −1.26 |
| 6.30 | −0.77 | −0.83 |
| 6.40 | −0.80 | −0.29 |
| 6.50 | −0.89 | 0.17 |
| 6.60 | −0.30 | 0.57 |
| 6.70 | −0.14 | 0.61 |
| 6.80 | −0.81 | 0.23 |
| 6.90 | −0.88 | −0.09 |
| 7.00 | 0.06 | 0.22 |
| 7.10 | 1.73 | 0.83 |
| 7.20 | 2.48 | 0.90 |
| 7.30 | 0.62 | 0.29 |
| 7.40 | 0.62 | 0.08 |
| 7.50 | −0.04 | 0.05 |
| 7.60 | 0.25 | 0.21 |
| 7.70 | 1.21 | 0.40 |
| 7.80 | 0.84 | 0.34 |
| 7.90 | 0.23 | 0.44 |
| 8.00 | −0.55 | 0.49 |

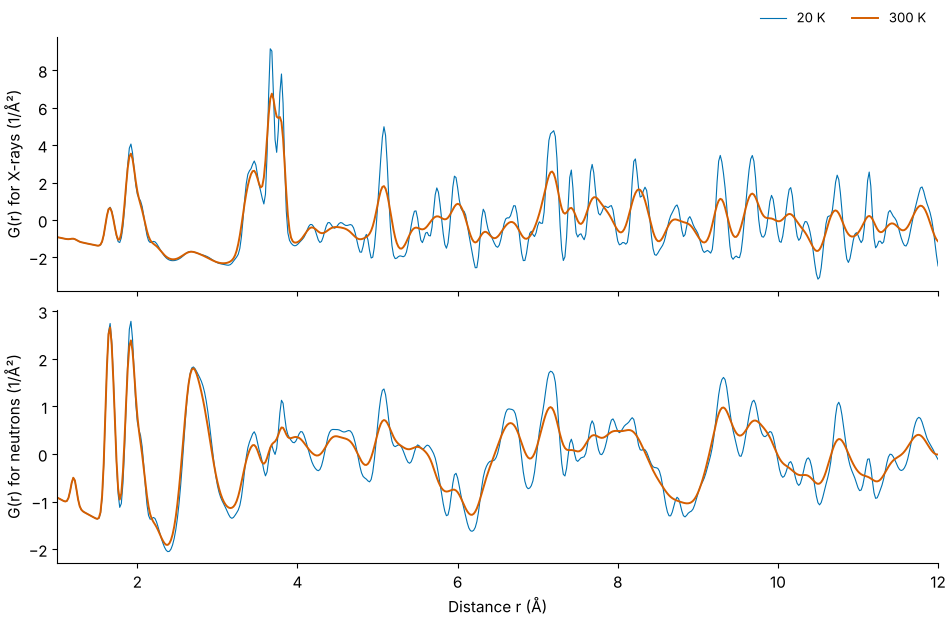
The reduced pair distribution function of S3 at 20 and 300 K, weighted for X-rays and for neutrons. The peaks' widths come from harmonic vibration alone, with no instrument's blur.

#### Kinetic energies and isotopes

An atom's kinetic energy K is half of its share of every mode's energy, and its mean force constant is its mass times its mean square angular frequency. K exceeds the classical 3kT/2 by an amount that, when hot, goes as the force constant over the mass, so among one element's sites the stiffest draws the heavy isotopes most. Modes too soft to count elsewhere are given their classical energy here. For a nominal isotope one unit heavier than the element's mean mass m, whether or not it has one, ln β = (K/kT − 3/2)/(m + 1), to first order in the mass. For the first site below at 300 K that is (57.208/25.852 − 1.5)/(16.00 + 1) = 41.94×10⁻³. Between two phases at equilibrium the difference of their 1000 ln β is the vibrational part of the fractionation, per thousand. In the heaviest elements the nucleus's size matters more.

| Element | Atoms | Nearest neighbour (Å) | K at 20 K (meV) | K at 300 K | K at 600 K | Force constant (N/m) | 1000 ln β at 300 K | At 600 K |
| --- | --- | --- | --- | --- | --- | --- | --- | --- |
| O | 1 | 1.631 | 43.385 | 57.208 | 88.079 | 282 | 41.94 | 11.97 |
| O | 1 | 1.920 | 40.711 | 54.763 | 86.586 | 241 | 36.37 | 10.27 |
| O | 1 | 1.621 | 43.310 | 58.119 | 88.902 | 309 | 44.01 | 12.91 |
| O | 1 | 1.702 | 45.227 | 57.479 | 88.031 | 278 | 42.55 | 11.92 |
| O | 1 | 1.921 | 40.798 | 54.854 | 86.622 | 242 | 36.58 | 10.32 |
| O | 1 | 1.711 | 43.355 | 56.850 | 87.778 | 273 | 41.12 | 11.63 |
| O | 1 | 1.658 | 42.191 | 56.739 | 87.869 | 278 | 40.87 | 11.73 |
| O | 1 | 1.687 | 43.773 | 57.111 | 87.904 | 276 | 41.72 | 11.77 |
| O | 1 | 1.843 | 42.321 | 55.746 | 87.145 | 256 | 38.61 | 10.91 |
| O | 1 | 1.885 | 43.069 | 55.728 | 87.034 | 252 | 38.57 | 10.78 |
| O | 1 | 1.636 | 44.434 | 58.015 | 88.621 | 298 | 43.77 | 12.59 |
| O | 1 | 1.207 | 32.756 | 57.711 | 90.725 | 405 | 43.08 | 14.98 |
| O | 1 | 1.681 | 43.239 | 57.011 | 87.884 | 276 | 41.49 | 11.75 |
| O | 1 | 1.633 | 44.627 | 57.909 | 88.489 | 293 | 43.53 | 12.44 |
| O | 1 | 1.675 | 43.191 | 56.717 | 87.741 | 273 | 40.82 | 11.59 |
| O | 1 | 1.207 | 34.665 | 58.099 | 90.917 | 410 | 43.97 | 15.20 |
| O | 1 | 1.899 | 41.951 | 55.454 | 86.925 | 250 | 37.95 | 10.66 |
| O | 1 | 1.883 | 42.212 | 55.472 | 86.927 | 250 | 37.99 | 10.66 |
| O | 1 | 1.888 | 43.362 | 56.288 | 87.427 | 264 | 39.85 | 11.23 |
| Se | 1 | 1.675 | 25.960 | 47.320 | 82.293 | 619 | 4.13 | 1.15 |
| Se | 1 | 1.658 | 25.173 | 46.832 | 82.005 | 580 | 3.90 | 1.08 |
| Se | 1 | 1.621 | 33.751 | 51.949 | 85.083 | 998 | 6.37 | 1.82 |
| Ta | 1 | 1.921 | 17.441 | 42.339 | 79.419 | 544 | 0.76 | 0.20 |
| Ta | 1 | 1.885 | 17.106 | 42.259 | 79.381 | 534 | 0.74 | 0.19 |
| Ta | 1 | 1.883 | 16.932 | 42.278 | 79.394 | 538 | 0.74 | 0.20 |
| Ta | 1 | 1.843 | 17.416 | 42.521 | 79.535 | 581 | 0.80 | 0.21 |

### Limits

As a test, six supercells were drawn from the harmonic phonons' own distribution of displacements, with zero-point motion. This is the rms force that the harmonic constants miss in them, as a share of the whole, at the first of 100, 300 and 600 K where it passes 40%. The test's supercell is smaller than the phonons', and has harmonic constants of its own. A large share need not shift an element's mean frequency much.

| T (K) | All atoms of S3 | O | Se | Ta |
| --- | --- | --- | --- | --- |
| 300 | 54% | 62% | 26% | 26% |

The motion is harmonic, so the peaks are symmetric. These values have no error bar of their own. With the force constants interpolated between the supercell's own wave vectors, S3 has imaginary modes down to 0.77i THz, which are left out of any sum that meets them. At q = (−1/8, 1/16, −1/16) in the conventional cell's reciprocal axes, interpolation gives 0.77i THz, and a supercell that holds that wave vector gives 0.67 THz. So that mode is an artefact of the interpolation. False softness tends to overstate the atoms' thermal motion, and makes other values that hang on the lowest modes less sure. The potential has no spins, so magnetic order, its heat capacity and its coupling to the lattice are left out. In S3 54% of the rms force at 300 K isn't harmonic, so its values at that temperature and above are rough. No separate long-range electric term is added to the phonons, so the splitting of longitudinal from transverse optical modes is missing at Γ and rough near it.

## Optical properties of Ta4Se3O19 in polymorph S3

It is one ordered structure, in space group P1.

#### Set-up

The cell has 26 atoms, and these vectors in Å, which fix the axes x, y and z and all fractional coordinates: a₁ = (7.1486, 0.0070, -0.0056); a₂ = (3.3807, 6.3848, -0.0013); a₃ = (2.2686, -0.8528, 7.8579). The ground state is that of r²SCAN+rVV10 in VASP, at 600 eV on a 4×4×3 mesh, with 184 valence electrons. No Hubbard U is added. The spins are parallel, as in the relaxation, which need not be the lowest order.

(This output is printed above, under “Charges and bonding of Ta4Se3O19 in polymorph S3”.)

Its density was then held while many empty bands were found on other meshes. ε₂ is the sum of the squared dipoles of all the vertical transitions at each energy, integrated by tetrahedra, and ε₁ follows from it by the Kramers–Kronig relation. This treats electrons and holes as independent, so it has no excitons, no local fields and no transitions that need a phonon. These are the optical run's main settings.

```
ENCUT = 600
NBANDS = 206
ISMEAR = -5
SIGMA = 0.03
ISPIN = 2
METAGGA = R2SCAN
LUSE_VDW = True
BPARAM = 11.95
CPARAM = 0.0093
ICHARG = 11
LOPTICS = True
OMEGAMAX = 120
NEDOS = 12001
CSHIFT = 1e-06
```

#### Convergence

On the 3×3×2 mesh VASP's real part begins with the static tensor:

```
  frequency dependent      REAL DIELECTRIC FUNCTION (independent particle, no local field effects) density-density
     E(ev)        X           Y           Z          XY          YZ          ZX
    0.000000    4.163948    4.039141    4.346303   -0.009630   -0.003982   -0.141472
```

On the 4×4×3 mesh VASP's real part begins with the static tensor:

```
  frequency dependent      REAL DIELECTRIC FUNCTION (independent particle, no local field effects) density-density
     E(ev)        X           Y           Z          XY          YZ          ZX
    0.000000    4.161605    4.034778    4.336527   -0.007082   -0.003010   -0.145623
```

| Mesh | Distinct points | Bands | Complete to (eV) | Least direct gap (eV) | ε₁(0) along x | Along y | Along z | Mean |
| --- | --- | --- | --- | --- | --- | --- | --- | --- |
| 3×3×2 | 10 | 208 | 25.91 | 3.265 | 4.164 | 4.039 | 4.346 | 4.183 |
| 4×4×3 | 26 | 208 | 25.8 | 3.209 | 4.162 | 4.035 | 4.337 | 4.178 |

A run is complete up to its top band's lowest level, measured from the valence top. VASP rounds the number of bands up to suit its processors, so two meshes can have unlike numbers. The finer mesh is the one used from here on. As a check, the static limit was also summed directly from the dipoles at the mesh's points, as ε = 1 + (8π e²/V) Σ w r²/ΔE, where r² is the squared dipole as a mean over x, y and z, with e² = 14.400 eV Å, V = 358.55 Å³ and w each point's weight with its spins. That gives 4.179, against 4.178 from VASP. Up to 23 eV, where both runs are complete, this sum is 4.041 on the coarser mesh and 4.036 on the finer. The table shows how this sum and the oscillator strengths build up with the transitions' energy.

| Up to (eV) | ε₁(0) so far | Electrons' worth of strength |
| --- | --- | --- |
| 4 | 1.047 | 0.18 |
| 5 | 1.469 | 2.47 |
| 6 | 2.028 | 6.85 |
| 7 | 2.423 | 11.17 |
| 8 | 2.713 | 15.40 |
| 9 | 2.916 | 19.22 |
| 10 | 3.104 | 23.62 |
| 11 | 3.265 | 28.22 |
| 12 | 3.401 | 32.91 |
| 14 | 3.608 | 41.90 |
| 16 | 3.750 | 50.14 |
| 18 | 3.859 | 58.33 |
| 20 | 3.944 | 66.33 |
| 22 | 4.008 | 73.62 |
| 24 | 4.061 | 80.86 |
| 26 | 4.095 | 86.33 |
| 28 | 4.115 | 90.22 |
| 30 | 4.126 | 92.42 |
| all | 4.179 | 116.08 |

A complete set of bands would give about the cell's 184 electrons, so 68 are missing, all in transitions above 25.8 eV. One electron's strength at the energy ΔE adds (4π e² ħ²/mV)/ΔE² = 3.85 eV²/ΔE² to the static permittivity. So the permittivity here is too low, by at most 68 × 3.85/25.8² = 0.39, and by less as far as those transitions lie higher.

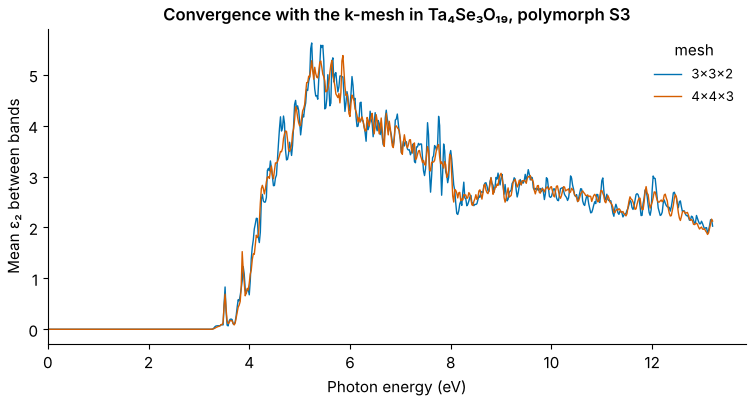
The mean ε₂ of transitions between bands on each k-mesh, as calculated, with no shift and no further smoothing.

#### The gap

The band edges were sought on the finer mesh and in a further run at the held density, at Γ and at the band edges' own points. These are VASP's levels in eV round the gap, where the edges and the least direct gap lie.

```
 spin component 1
 k-point     2 :       0.5000    0.5000    0.5000
  band No.  band energies     occupation
     92       2.0915      1.00000
     93       2.1663      1.00000
     94       5.5351      0.00000
     95       5.7086      0.00000
 spin component 2
 k-point     3 :       0.0000    0.0000    0.5000
  band No.  band energies     occupation
     90       1.5078      1.00000
     91       1.6813      1.00000
     92       5.2243      0.00000
     93       5.3456      0.00000
 spin component 1
 k-point     1 :       0.5000    0.5000    0.0000
  band No.  band energies     occupation
     92       2.0944      1.00000
     93       2.1247      1.00000
     94       5.3340      0.00000
     95       5.8098      0.00000
```

So r²SCAN+rVV10 has the valence top at (0.5, 0.5, 0.5), spin 1 and the conduction bottom at (0, 0, 0.5), spin 2, and its gap is 5.2243 − 2.1663 = 3.058 eV. The least direct gap is 3.209 eV, at (0.5, 0.5, 0), spin 1.

A semilocal functional tends to make gaps too narrow, so the levels were calculated again in the hybrid HSE06. A gap needs fewer k-points than a spectrum does. It was run at 500 eV on a 2×2×2 mesh, with the band edges' own points added at no weight where the mesh lacks them. r²SCAN was run first with the same settings and no rVV10, to give the starting orbitals and a gap to compare with.

```
 spin component 1
 k-point     1 :       0.0000    0.0000    0.0000
  band No.  band energies     occupation
     92       2.0796      1.00000
     93       2.1240      1.00000
     94       5.4781      0.00000
     95       5.6716      0.00000
 k-point     2 :       0.5000    0.0000    0.0000
  band No.  band energies     occupation
     92       2.0487      1.00000
     93       2.1304      1.00000
     94       5.6256      0.00000
     95       5.8408      0.00000
 k-point     3 :       0.0000    0.5000    0.0000
  band No.  band energies     occupation
     92       2.0594      1.00000
     93       2.1308      1.00000
     94       5.5924      0.00000
     95       5.8532      0.00000
 k-point     4 :       0.5000    0.5000    0.0000
  band No.  band energies     occupation
     92       2.0960      1.00000
     93       2.1286      1.00000
     94       5.3497      0.00000
     95       5.8240      0.00000
 k-point     5 :       0.0000    0.0000    0.5000
  band No.  band energies     occupation
     92       2.1052      1.00000
     93       2.1210      1.00000
     94       5.4279      0.00000
     95       5.7376      0.00000
 k-point     6 :       0.5000    0.0000    0.5000
  band No.  band energies     occupation
     92       2.0631      1.00000
     93       2.1040      1.00000
     94       5.5187      0.00000
     95       5.8972      0.00000
 k-point     7 :       0.0000    0.5000    0.5000
  band No.  band energies     occupation
     92       2.0600      1.00000
     93       2.1309      1.00000
     94       5.7534      0.00000
     95       6.0598      0.00000
 k-point     8 :       0.5000    0.5000    0.5000
  band No.  band energies     occupation
     92       2.0930      1.00000
     93       2.1695      1.00000
     94       5.5497      0.00000
     95       5.7240      0.00000
 spin component 2
 k-point     1 :       0.0000    0.0000    0.0000
  band No.  band energies     occupation
     90       1.4906      1.00000
     91       1.7154      1.00000
     92       5.2394      0.00000
     93       5.3927      0.00000
 k-point     2 :       0.5000    0.0000    0.0000
  band No.  band energies     occupation
     90       1.5445      1.00000
     91       1.7035      1.00000
     92       5.2635      0.00000
     93       5.3829      0.00000
 k-point     3 :       0.0000    0.5000    0.0000
  band No.  band energies     occupation
     90       1.4546      1.00000
     91       1.7734      1.00000
     92       5.2573      0.00000
     93       5.3801      0.00000
 k-point     4 :       0.5000    0.5000    0.0000
  band No.  band energies     occupation
     90       1.5207      1.00000
     91       1.8156      1.00000
     92       5.2830      0.00000
     93       5.3384      0.00000
 k-point     5 :       0.0000    0.0000    0.5000
  band No.  band energies     occupation
     90       1.5212      1.00000
     91       1.6941      1.00000
     92       5.2349      0.00000
     93       5.3554      0.00000
 k-point     6 :       0.5000    0.0000    0.5000
  band No.  band energies     occupation
     90       1.4767      1.00000
     91       1.7400      1.00000
     92       5.2583      0.00000
     93       5.3804      0.00000
 k-point     7 :       0.0000    0.5000    0.5000
  band No.  band energies     occupation
     90       1.5699      1.00000
     91       1.7510      1.00000
     92       5.2641      0.00000
     93       5.3767      0.00000
 k-point     8 :       0.5000    0.5000    0.5000
  band No.  band energies     occupation
     90       1.4662      1.00000
     91       1.7709      1.00000
     92       5.2965      0.00000
     93       5.3729      0.00000
```

Its gap is 5.2349 − 2.1695 = 3.065 eV, and its least direct gap among these few points 3.221 eV. The hybrid then took these settings and cycles.

```
ENCUT = 500
NBANDS = 108
ISPIN = 2
GGA = PE
LHFCALC = True
HFSCREEN = 0.20787
PRECFOCK = Fast
```

```
       N       E                     dE             d eps       ncg     rms          rms(c)
DAV:   1    -0.257310854554E+03   -0.25731E+03   -0.50874E+00  3800   0.112E+01    0.147E+02
DAV:   2    -0.257391724840E+03   -0.80870E-01   -0.77904E-01  6036   0.419E+00    0.222E+02
DAV:   3    -0.257376243592E+03    0.15481E-01   -0.38346E-02  5356   0.961E-01    0.185E+02
DAV:   4    -0.257372525452E+03    0.37181E-02   -0.14344E-02  4552   0.458E-01    0.147E+02
DAV:   5    -0.257372942024E+03   -0.41657E-03   -0.53228E-03  4336   0.330E-01    0.117E+02
DAV:   6    -0.257373855706E+03   -0.91368E-03   -0.21697E-03  2956   0.239E-01    0.921E+01
DAV:   7    -0.257374802619E+03   -0.94691E-03   -0.17654E-03  2832   0.207E-01    0.735E+01
DAV:   8    -0.257375573326E+03   -0.77071E-03   -0.97782E-04  2368   0.172E-01    0.588E+01
DAV:   9    -0.257376130749E+03   -0.55742E-03   -0.59906E-04  2080   0.150E-01    0.467E+01
DAV:  10    -0.257376501150E+03   -0.37040E-03   -0.37826E-04  1944   0.159E-01    0.365E+01
DAV:  11    -0.257376767969E+03   -0.26682E-03   -0.51510E-04  2012   0.140E-01    0.300E+01
DAV:  12    -0.257376955027E+03   -0.18706E-03   -0.27463E-04  1916   0.135E-01
   1 F= -.25737696E+03 E0= -.25737696E+03  d E =-.314465E-68  mag=     2.0000
```

These are its levels at every point that was run.

```
 spin component 1
 k-point     1 :       0.0000    0.0000    0.0000
  band No.  band energies     occupation
     92       1.0801      1.00000
     93       1.1874      1.00000
     94       5.7968      0.00000
     95       5.9828      0.00000
 k-point     2 :       0.5000    0.0000    0.0000
  band No.  band energies     occupation
     92       1.0339      1.00000
     93       1.1799      1.00000
     94       5.9684      0.00000
     95       6.1928      0.00000
 k-point     3 :       0.0000    0.5000    0.0000
  band No.  band energies     occupation
     92       1.0283      1.00000
     93       1.2368      1.00000
     94       5.9296      0.00000
     95       6.2095      0.00000
 k-point     4 :       0.5000    0.5000    0.0000
  band No.  band energies     occupation
     92       1.0614      1.00000
     93       1.2998      1.00000
     94       5.6747      0.00000
     95       6.1351      0.00000
 k-point     5 :       0.0000    0.0000    0.5000
  band No.  band energies     occupation
     92       1.0821      1.00000
     93       1.2117      1.00000
     94       5.7454      0.00000
     95       6.0543      0.00000
 k-point     6 :       0.5000    0.0000    0.5000
  band No.  band energies     occupation
     92       1.0258      1.00000
     93       1.1492      1.00000
     94       5.8392      0.00000
     95       6.2654      0.00000
 k-point     7 :       0.0000    0.5000    0.5000
  band No.  band energies     occupation
     92       1.0477      1.00000
     93       1.2227      1.00000
     94       6.0858      0.00000
     95       6.4329      0.00000
 k-point     8 :       0.5000    0.5000    0.5000
  band No.  band energies     occupation
     92       1.0578      1.00000
     93       1.3184      1.00000
     94       5.8707      0.00000
     95       6.0689      0.00000
 spin component 2
 k-point     1 :       0.0000    0.0000    0.0000
  band No.  band energies     occupation
     90       0.7789      1.00000
     91       1.0696      1.00000
     92       5.7902      0.00000
     93       5.9354      0.00000
 k-point     2 :       0.5000    0.0000    0.0000
  band No.  band energies     occupation
     90       0.8662      1.00000
     91       1.0635      1.00000
     92       5.9237      0.00000
     93       6.0748      0.00000
 k-point     3 :       0.0000    0.5000    0.0000
  band No.  band energies     occupation
     90       0.7552      1.00000
     91       1.1371      1.00000
     92       5.9160      0.00000
     93       6.0371      0.00000
 k-point     4 :       0.5000    0.5000    0.0000
  band No.  band energies     occupation
     90       0.7972      1.00000
     91       1.1829      1.00000
     92       5.6728      0.00000
     93       6.0420      0.00000
 k-point     5 :       0.0000    0.0000    0.5000
  band No.  band energies     occupation
     90       0.8043      1.00000
     91       1.0509      1.00000
     92       5.7224      0.00000
     93       5.9470      0.00000
 k-point     6 :       0.5000    0.0000    0.5000
  band No.  band energies     occupation
     90       0.7816      1.00000
     91       1.1048      1.00000
     92       5.7984      0.00000
     93       6.1167      0.00000
 k-point     7 :       0.0000    0.5000    0.5000
  band No.  band energies     occupation
     90       0.8891      1.00000
     91       1.1169      1.00000
     92       6.0217      0.00000
     93       6.1017      0.00000
 k-point     8 :       0.5000    0.5000    0.5000
  band No.  band energies     occupation
     90       0.7864      1.00000
     91       1.1387      1.00000
     92       5.8586      0.00000
     93       6.0354      0.00000
```

The valence top lies at (0.5, 0.5, 0.5) in spin 1 and the conduction bottom at (0.5, 0.5, 0) in spin 2, so the gap is 5.6728 − 1.3184 = 4.354 eV. Among these points the least direct gap is 4.375 eV, at (0.5, 0.5, 0). At the same settings the hybrid thus changes the gap by +1.289 eV. Those settings, with no rVV10, a lower cutoff and fewer points, take the gap from r²SCAN+rVV10's 3.058 to 3.065 eV, which no error bar here covers. Against the gap of the spectrum's own bands, HSE06's lies 4.3544 − 3.0580 = 1.2964 eV higher. Moving all their empty levels up by that puts their least direct gap at 3.209 + 1.296 = 4.51 eV.

These are the gaps within each spin, from the levels of those two runs.

| Spin | r²SCAN (eV) | HSE06 (eV) | Change |
| --- | --- | --- | --- |
| 1 | 3.180 | 4.356 | +1.176 |
| 2 | 3.419 | 4.489 | +1.070 |

So one shift doesn't suit every transition. The table of error bars also has the values with all of them moved by 1.070 eV, which shows what that could do to the permittivity and index.

For an error bar both were run again on a 2×1×1 mesh. First r²SCAN, then HSE06:

```
 spin component 1
 k-point     3 :       0.5000    0.5000    0.5000
  band No.  band energies     occupation
     92       2.0948      1.00000
     93       2.1677      1.00000
     94       5.5483      0.00000
     95       5.7240      0.00000
 spin component 2
 k-point     4 :       0.0000    0.0000    0.5000
  band No.  band energies     occupation
     90       1.5239      1.00000
     91       1.6915      1.00000
     92       5.2349      0.00000
     93       5.3550      0.00000
```

```
 spin component 1
 k-point     3 :       0.5000    0.5000    0.5000
  band No.  band energies     occupation
     92       1.1082      1.00000
     93       1.3693      0.99635
     94       5.8609      0.00000
     95       6.0624      0.00000
 spin component 2
 k-point     4 :       0.0000    0.0000    0.5000
  band No.  band energies     occupation
     90       0.7799      1.00000
     91       1.0291      1.00000
     92       5.7134      0.00000
     93       5.9462      0.00000
```

Here the gaps are 5.2349 − 2.1677 = 3.067 eV and 5.7134 − 1.3693 = 4.344 eV, so the hybrid's change is +1.277 eV. HSE06's gaps on the two meshes differ by |4.3544 − 4.3441| = 0.0103 eV.

Spin–orbit coupling was left out, since no p, d or f shell of arsenic or a heavier element makes up 5% of either band edge.

#### Which transitions are allowed

A transition's oscillator strength along an axis is f = ΔE |r|² / (ħ²/2m), with r the dipole between its two states, read from VASP's file WAVEDER. It is added up over degenerate levels, for one spin. ħ²/2m is 3.810 eV Å². Here and below, physical constants are CODATA's. V1 is the highest filled band and C1 the lowest empty one. Here a transition counts as allowed if f reaches 0.05 along some axis, as forbidden if it stays under 0.001, and as weak in between. These are the lowest at the points of the further run, among those from at most the 11 highest filled bands to at most the 7 lowest empty ones, with r²SCAN+rVV10's own energies.

At (0.5, 0.5, 0):

| ΔE (eV) | Spin | From | To | r² along x, y, z (Å²) | f along x | f along y | f along z | Kind |
| --- | --- | --- | --- | --- | --- | --- | --- | --- |
| 3.209 | 1 | V1 (O p 93%) | C1 (Ta d 77%) | 0.0000, 0.0096, 0.0027 | 0.0000 | 0.0081 | 0.0023 | weak |
| 3.240 | 1 | V2 (O p 97%) | C1 (Ta d 77%) | 0.0002, 0.0005, 0.0005 | 0.0002 | 0.0004 | 0.0004 | forbidden |
| 3.471 | 2 | V1 (O p 81%) | C1 (O p 91%) | 0.0322, 0.0005, 0.0065 | 0.0294 | 0.0005 | 0.0059 | weak |
| 3.521 | 2 | V1 (O p 81%) | C2 (Ta d 60% and O p 29%) | 0.0008, 0.0140, 0.0106 | 0.0007 | 0.0129 | 0.0098 | weak |
| 3.586 | 2 | V1 (O p 81%) | C3 (O p 79% and Ta d 16%) | 0.0023, 0.0312, 0.0091 | 0.0021 | 0.0293 | 0.0086 | weak |
| 3.617 | 1 | V3 (O p 85%) | C1 (Ta d 77%) | 0.0075, 0.0228, 0.0114 | 0.0071 | 0.0216 | 0.0108 | weak |
| 3.685 | 1 | V1 (O p 93%) | C2 (Ta d 82% and O p 11%) | 0.0328, 0.0015, 0.0032 | 0.0317 | 0.0014 | 0.0031 | weak |
| 3.715 | 1 | V2 (O p 97%) | C2 (Ta d 82% and O p 11%) | 0.0025, 0.0009, 0.0003 | 0.0024 | 0.0009 | 0.0003 | weak |
| 3.738 | 1 | V1 (O p 93%) | C3 (Ta d 86%) | 0.0249, 0.0263, 0.0070 | 0.0244 | 0.0258 | 0.0069 | weak |
| 3.768 | 1 | V2 (O p 97%) | C3 (Ta d 86%) | 0.0003, 0.0018, 0.0001 | 0.0003 | 0.0018 | 0.0001 | weak |
| 3.768 | 2 | V2 (O p 95%) | C1 (O p 91%) | 0.0073, 0.0017, 0.0041 | 0.0072 | 0.0017 | 0.0040 | weak |
| 3.818 | 2 | V2 (O p 95%) | C2 (Ta d 60% and O p 29%) | 0.0076, 0.0020, 0.0352 | 0.0076 | 0.0020 | 0.0353 | weak |

At (0.5, 0.5, 0.5):

| ΔE (eV) | Spin | From | To | r² along x, y, z (Å²) | f along x | f along y | f along z | Kind |
| --- | --- | --- | --- | --- | --- | --- | --- | --- |
| 3.369 | 1 | V1 (O p 94%) | C1 (Ta d 77% and O p 11%) | 0.0021, 0.0015, 0.0737 | 0.0019 | 0.0013 | 0.0652 | allowed |
| 3.444 | 1 | V2 (O p 97%) | C1 (Ta d 77% and O p 11%) | 0.0030, 0.0008, 0.0004 | 0.0027 | 0.0007 | 0.0004 | weak |
| 3.530 | 2 | V1 (O p 81%) | C1 (O p 94%) | 0.0161, 0.0000, 0.0165 | 0.0149 | 0.0000 | 0.0153 | weak |
| 3.542 | 1 | V1 (O p 94%) | C2 (Ta d 71% and O p 15%) | 0.0040, 0.0254, 0.0235 | 0.0037 | 0.0236 | 0.0219 | weak |
| 3.606 | 2 | V1 (O p 81%) | C2 (O p 90%) | 0.0002, 0.0000, 0.0265 | 0.0002 | 0.0000 | 0.0250 | weak |
| 3.617 | 1 | V2 (O p 97%) | C2 (Ta d 71% and O p 15%) | 0.0005, 0.0007, 0.0004 | 0.0004 | 0.0006 | 0.0004 | forbidden |
| 3.795 | 2 | V1 (O p 81%) | C3 (Ta d 71% and O p 18%) | 0.0023, 0.0600, 0.0840 | 0.0023 | 0.0598 | 0.0837 | allowed |
| 3.803 | 1 | V1 (O p 94%) | C3 (Ta d 80% and O p 13%) | 0.0413, 0.0004, 0.0256 | 0.0413 | 0.0004 | 0.0256 | weak |
| 3.835 | 2 | V2 (O p 88%) | C1 (O p 94%) | 0.0064, 0.0128, 0.0000 | 0.0065 | 0.0129 | 0.0000 | weak |
| 3.871 | 2 | V3 (O p 91%) | C1 (O p 94%) | 0.0023, 0.0000, 0.0009 | 0.0023 | 0.0000 | 0.0009 | weak |
| 3.874 | 1 | V3 (O p 85%) | C1 (Ta d 77% and O p 11%) | 0.0000, 0.0706, 0.0524 | 0.0000 | 0.0718 | 0.0533 | allowed |
| 3.878 | 1 | V2 (O p 97%) | C3 (Ta d 80% and O p 13%) | 0.0002, 0.0009, 0.0004 | 0.0003 | 0.0009 | 0.0004 | forbidden |

At (0, 0, 0.5):

| ΔE (eV) | Spin | From | To | r² along x, y, z (Å²) | f along x | f along y | f along z | Kind |
| --- | --- | --- | --- | --- | --- | --- | --- | --- |
| 3.293 | 1 | V1 (O p 94%) | C1 (Ta d 83%) | 0.0040, 0.0002, 0.0077 | 0.0034 | 0.0002 | 0.0067 | weak |
| 3.308 | 1 | V2 (O p 98%) | C1 (Ta d 83%) | 0.0099, 0.0080, 0.0000 | 0.0086 | 0.0070 | 0.0000 | weak |
| 3.543 | 2 | V1 (O p 82%) | C1 (O p 81% and Ta d 14%) | 0.0211, 0.0223, 0.0000 | 0.0196 | 0.0208 | 0.0000 | weak |
| 3.605 | 1 | V1 (O p 94%) | C2 (Ta d 81% and O p 11%) | 0.0036, 0.0150, 0.0002 | 0.0034 | 0.0142 | 0.0002 | weak |
| 3.620 | 1 | V2 (O p 98%) | C2 (Ta d 81% and O p 11%) | 0.0000, 0.0046, 0.0001 | 0.0000 | 0.0044 | 0.0001 | weak |
| 3.664 | 2 | V1 (O p 82%) | C2 (O p 73% and Ta d 22%) | 0.0025, 0.0012, 0.0098 | 0.0024 | 0.0011 | 0.0094 | weak |
| 3.717 | 2 | V2 (O p 91%) | C1 (O p 81% and Ta d 14%) | 0.0001, 0.0005, 0.0008 | 0.0001 | 0.0005 | 0.0007 | forbidden |
| 3.782 | 1 | V3 (O p 87%) | C1 (Ta d 83%) | 0.0098, 0.0420, 0.0151 | 0.0098 | 0.0417 | 0.0150 | weak |
| 3.782 | 2 | V1 (O p 82%) | C3 (Ta d 56% and O p 35%) | 0.0000, 0.0380, 0.0216 | 0.0000 | 0.0377 | 0.0214 | weak |
| 3.838 | 2 | V2 (O p 91%) | C2 (O p 73% and Ta d 22%) | 0.0024, 0.0003, 0.0273 | 0.0024 | 0.0003 | 0.0275 | weak |
| 3.838 | 2 | V3 (O p 94%) | C1 (O p 81% and Ta d 14%) | 0.0000, 0.0439, 0.0002 | 0.0000 | 0.0443 | 0.0002 | weak |
| 3.847 | 1 | V1 (O p 94%) | C3 (Ta d 80% and O p 12%) | 0.0031, 0.0005, 0.0139 | 0.0031 | 0.0005 | 0.0140 | weak |

At Γ:

| ΔE (eV) | Spin | From | To | r² along x, y, z (Å²) | f along x | f along y | f along z | Kind |
| --- | --- | --- | --- | --- | --- | --- | --- | --- |
| 3.339 | 1 | V1 (O p 97%) | C1 (Ta d 83%) | 0.0140, 0.0002, 0.0227 | 0.0123 | 0.0002 | 0.0199 | weak |
| 3.386 | 1 | V2 (O p 95%) | C1 (Ta d 83%) | 0.0002, 0.0000, 0.0101 | 0.0002 | 0.0000 | 0.0090 | weak |
| 3.527 | 2 | V1 (O p 82%) | C1 (O p 90%) | 0.0001, 0.0391, 0.0253 | 0.0001 | 0.0362 | 0.0234 | weak |
| 3.535 | 1 | V1 (O p 97%) | C2 (Ta d 81%) | 0.0004, 0.0000, 0.0079 | 0.0004 | 0.0000 | 0.0074 | weak |
| 3.581 | 1 | V2 (O p 95%) | C2 (Ta d 81%) | 0.0005, 0.0030, 0.0298 | 0.0004 | 0.0028 | 0.0280 | weak |
| 3.683 | 2 | V1 (O p 82%) | C2 (O p 94%) | 0.0079, 0.0139, 0.0036 | 0.0077 | 0.0134 | 0.0035 | weak |
| 3.735 | 1 | V1 (O p 97%) | C3 (Ta d 63% and O p 19%) | 0.0000, 0.0146, 0.0152 | 0.0000 | 0.0144 | 0.0149 | weak |
| 3.752 | 2 | V2 (O p 93%) | C1 (O p 90%) | 0.0153, 0.0152, 0.0011 | 0.0151 | 0.0149 | 0.0010 | weak |
| 3.769 | 2 | V1 (O p 82%) | C3 (Ta d 80% and O p 11%) | 0.1367, 0.0006, 0.1569 | 0.1352 | 0.0006 | 0.1552 | allowed |
| 3.781 | 1 | V2 (O p 95%) | C3 (Ta d 63% and O p 19%) | 0.0028, 0.0000, 0.0207 | 0.0028 | 0.0000 | 0.0205 | weak |
| 3.805 | 1 | V3 (O p 85%) | C1 (Ta d 83%) | 0.1144, 0.0054, 0.1659 | 0.1143 | 0.0054 | 0.1657 | allowed |
| 3.835 | 2 | V3 (O p 90%) | C1 (O p 90%) | 0.0040, 0.0024, 0.0012 | 0.0040 | 0.0024 | 0.0012 | weak |

The lowest transition, at (0.5, 0.5, 0), goes from O p 93% to Ta d 77%. It is weak, with f = 0.008 along y. The lowest allowed one at the points listed lies 0.160 eV higher, at (0.5, 0.5, 0.5).

#### The spectrum

These are rows of VASP's imaginary part, every 0.1 eV and then every 0.5, on the 4×4×3 mesh, from just under the gap, before any shift.

```
  frequency dependent IMAGINARY DIELECTRIC FUNCTION (independent particle, no local field effects) density-density
     E(ev)      X         Y         Z        XY        YZ        ZX
    3.000000    0.000000    0.000000    0.000000    0.000000    0.000000    0.000000
    3.100000    0.000000    0.000000    0.000000    0.000000    0.000000    0.000000
    3.200000    0.000000    0.000000    0.000000    0.000000    0.000000    0.000000
    3.300000    0.008155    0.006801    0.022575   -0.000704    0.002320   -0.007306
    3.400000    0.050758    0.032351    0.094600   -0.008033    0.003282   -0.030635
    3.500000    0.435083    0.518918    0.323053   -0.207162   -0.291211    0.138029
    3.600000    0.090771    0.082672    0.171756    0.010272   -0.038784   -0.044234
    3.700000    0.070026    0.067216    0.109484    0.012538   -0.003009   -0.028445
    3.800000    0.458399    0.381928    0.565746    0.088013    0.060799   -0.271369
    3.900000    1.054202    0.535846    1.328086    0.160061    0.203831   -0.682619
    4.000000    0.941445    0.694810    1.069000    0.170156    0.065785   -0.180011
    4.100000    1.374849    1.234270    1.735691    0.234979    0.426655   -0.299204
    4.200000    2.118701    1.730041    2.464101    0.353706    0.111759   -0.614006
    4.300000    2.441274    2.384473    3.083947    0.400706    0.016471   -0.693482
    4.400000    2.875230    2.819694    3.138101    0.035801    0.107896   -0.364665
    4.500000    3.127440    3.223744    3.006259   -0.200490   -0.089576    0.165636
    4.600000    3.781911    3.212449    3.214055   -0.566792   -0.077980    0.216518
    4.700000    4.058830    3.598909    3.820381   -0.451916    0.034803    0.157831
    4.800000    3.243480    3.668939    3.537923   -0.466361   -0.073169   -0.030937
    4.900000    3.885006    4.153949    4.195185   -0.223920   -0.298146   -0.222798
    5.000000    3.918629    3.767523    4.281236    0.021477   -0.073315    0.028258
    5.100000    4.440627    3.736488    4.979316    0.065563   -0.121935   -0.083082
    5.200000    5.042981    3.907324    5.783061    0.058491   -0.219778    0.142870
    5.300000    5.270328    4.897782    5.451567    0.235807   -0.421400   -0.105418
    5.400000    5.251715    4.652204    5.744430    0.443008   -0.660816   -0.369860
    5.500000    4.606934    4.638053    5.442238    0.347681   -0.630796   -0.372110
    5.600000    4.923421    4.718177    5.549148    0.124798   -0.642324   -0.422212
    5.700000    4.728799    4.465648    5.223212   -0.061174   -0.460932   -0.481617
    5.800000    4.284108    3.849853    4.953174   -0.122076   -0.159855   -0.160695
    5.900000    4.635540    4.267421    5.403033   -0.063114   -0.110603   -0.529527
    6.000000    4.202262    3.687484    4.538905   -0.127538   -0.079065   -0.300138
    6.100000    4.505205    3.795331    4.729787    0.121638   -0.051514   -0.490052
    6.200000    4.171764    3.435129    4.545215    0.287843   -0.128531   -0.292975
    6.300000    3.820047    3.503167    4.338721    0.024574   -0.007233   -0.283817
    6.400000    4.078600    3.622169    4.620343    0.253293    0.156663   -0.357095
    6.500000    3.563612    3.596179    4.688736   -0.032643    0.149547   -0.293169
    6.600000    3.931930    3.499580    4.303909   -0.118920    0.078390    0.007864
    6.700000    4.138749    3.494503    4.131425   -0.096451    0.188325   -0.059291
    6.800000    4.285806    3.537012    4.097906   -0.055526    0.136353   -0.241433
    6.900000    4.043594    4.133479    3.818690   -0.039628   -0.000703   -0.417480
    7.000000    3.493455    4.079403    3.544992   -0.157399    0.511617   -0.183868
    7.100000    3.619345    3.588085    3.851016   -0.222095    0.324964   -0.407651
    7.200000    3.827836    3.294482    4.150834   -0.099989    0.357158   -0.723775
    7.300000    3.500326    3.103866    3.231402    0.004651    0.188275   -0.614485
    7.400000    3.409280    3.381687    3.429132   -0.010615    0.279450   -0.577257
    7.500000    3.174797    3.184351    3.246069    0.083267    0.348152   -0.496567
    7.600000    3.107924    2.955675    3.230705    0.069678    0.172378   -0.485841
    7.700000    3.446065    3.100806    3.760017    0.003914    0.427326   -0.904855
    7.800000    2.877471    3.103089    3.695553   -0.007958    0.227285   -0.610477
    7.900000    2.882845    3.404800    3.430099    0.001930    0.201236   -0.459235
    8.000000    2.942432    3.145359    4.140721    0.000713    0.449191   -0.867924
    8.100000    2.532976    2.865488    2.706732    0.271502    0.138023   -0.337524
    8.200000    2.422941    2.523027    2.578645    0.272968    0.225664   -0.389442
    8.300000    2.533872    2.545760    2.863595    0.091400    0.168706   -0.394466
    8.400000    2.411466    2.569362    2.704514    0.115226    0.309906   -0.422505
    8.500000    2.459835    2.869372    2.682517    0.343001    0.164273   -0.343848
    8.600000    2.796764    2.412022    2.775974    0.250484    0.066477   -0.316263
    8.700000    2.813048    2.442974    2.923236    0.070575    0.021116   -0.057017
    8.800000    2.992831    2.800787    3.260673   -0.023052   -0.087253    0.091834
    8.900000    2.685863    2.734924    2.838028   -0.324941    0.098854    0.050240
    9.000000    2.988193    2.912694    3.304556   -0.429870    0.035441    0.421567
    9.100000    2.505537    2.698228    2.526805   -0.234398   -0.054601    0.360809
    9.200000    2.585287    2.624288    2.659905   -0.335709   -0.142900    0.295024
    9.300000    2.713191    3.036595    2.876561   -0.293085   -0.095406    0.366972
    9.400000    2.760976    3.108905    2.608255   -0.107288    0.154139    0.106186
    9.500000    2.754014    2.929240    2.836090   -0.131831    0.198582   -0.018684
    9.600000    2.625179    3.144795    2.977217   -0.328036   -0.000425    0.062568
    9.700000    2.625669    2.813667    2.776406   -0.125616    0.025296   -0.092344
    9.800000    2.646032    2.805643    2.787201   -0.230332   -0.001905   -0.098016
    9.900000    2.741280    2.714636    2.860170    0.048888   -0.125156   -0.258450
   10.000000    2.830444    2.769420    2.861379   -0.076494   -0.140397    0.069706
   10.100000    2.887657    2.665484    2.882644    0.000378   -0.195209   -0.057153
   10.200000    2.750328    2.430508    2.701362   -0.026352   -0.077662   -0.030917
   10.300000    2.805362    2.558570    2.854703   -0.044614   -0.141652   -0.189830
   10.400000    2.939098    2.642554    2.748364    0.057290   -0.059700   -0.056429
   10.500000    2.703119    2.494531    2.610372    0.063527    0.040945   -0.017063
   10.600000    2.796187    2.538392    2.720582    0.121928   -0.020046   -0.083543
   10.700000    2.687572    2.563997    2.643847   -0.000567   -0.102646   -0.045870
   10.800000    2.778169    2.229229    2.466546    0.135927   -0.112674   -0.046014
   10.900000    2.723213    2.326892    2.651525    0.162529   -0.101046    0.070064
   11.000000    2.974476    2.463569    2.717945    0.235007   -0.061482    0.146025
   11.100000    2.856692    2.354734    2.509635    0.167155   -0.061413    0.076754
   11.200000    2.621660    2.366618    2.369574    0.017854    0.021779    0.015078
   11.300000    2.511545    2.222293    2.351758   -0.123482   -0.014377    0.158367
   11.400000    2.386916    2.253171    2.261673   -0.182084   -0.062649    0.191154
   11.500000    2.284955    2.199277    2.315444   -0.181237   -0.000806    0.238533
   11.600000    2.525328    2.588378    2.558344   -0.350797    0.073682    0.323701
   11.700000    2.299759    2.482848    2.594663   -0.355890    0.049886    0.326921
   11.800000    2.269902    2.533122    2.256731   -0.324911   -0.062445    0.391049
   11.900000    2.540292    2.713697    2.692159   -0.296041    0.052891    0.366023
   12.000000    2.214248    2.542698    2.757783   -0.139108    0.030203    0.312438
   12.100000    2.353013    2.577717    2.699199   -0.199432    0.099478    0.199999
   12.200000    2.380427    2.518984    2.576734   -0.256798    0.076811    0.262425
   12.300000    2.371838    2.676847    2.558802   -0.219448   -0.013110    0.146669
   12.400000    2.248738    2.435252    2.317022   -0.217921    0.161812    0.147984
   12.500000    2.338083    2.444502    2.561766   -0.153457    0.251698    0.051900
   12.600000    2.072382    2.295638    2.509630   -0.076502    0.078909    0.085363
   12.700000    1.944955    2.454728    2.505976    0.128434    0.028381   -0.002505
   12.800000    1.817850    2.254556    2.345540    0.104959   -0.021153    0.028789
   12.900000    1.902277    2.197777    2.103985    0.139697   -0.081836   -0.024896
   13.000000    1.855367    2.098694    1.953972    0.125520   -0.011683   -0.076398
   13.100000    1.742638    1.983482    1.823573    0.182288   -0.028054   -0.095461
   13.200000    2.032905    2.043744    2.176228    0.215370   -0.163360   -0.027110
   13.500000    1.806118    1.836404    2.256895    0.094745   -0.189504   -0.071541
   14.000000    1.634300    1.709757    1.711333    0.030015   -0.008203    0.033126
   14.500000    1.768171    2.031685    1.828637   -0.320207   -0.069435    0.203174
   15.000000    1.654347    1.990923    1.674015    0.037244    0.119031   -0.023469
   15.500000    1.631613    1.483079    1.463513    0.149267    0.067362    0.095104
   16.000000    1.560386    1.366003    1.469282   -0.000025    0.009430    0.029223
   16.500000    1.495783    1.316657    1.414638    0.011784   -0.057502    0.007043
   17.000000    1.584855    1.365072    1.575560   -0.049145   -0.001521   -0.051230
   17.500000    1.612083    1.354020    1.485649   -0.070406    0.029084   -0.116810
   18.000000    1.313124    1.403903    1.431976   -0.073470   -0.081693   -0.087491
   18.500000    1.327861    1.255712    1.275666    0.039535    0.017470   -0.082558
   19.000000    1.412281    1.334549    1.357845    0.098061    0.021503   -0.111058
   19.500000    1.282625    1.149716    1.381291   -0.004349    0.026762   -0.148652
   20.000000    1.196119    1.237769    1.194412    0.006284    0.006790   -0.046288
   20.500000    1.111690    1.107811    1.087733    0.042062   -0.010167   -0.026556
   21.000000    1.071827    1.030668    1.020871    0.002845    0.060445    0.004882
   21.500000    1.020845    0.995647    0.995394   -0.005364    0.016277    0.086141
   22.000000    0.962126    0.996530    0.996434    0.014178    0.000964    0.038132
   22.500000    1.054806    1.099873    1.047289   -0.031247    0.059386    0.003826
   23.000000    0.999735    1.032808    0.941244   -0.004452    0.000890   -0.006375
   23.500000    0.949966    0.988232    0.871102    0.008129   -0.019624    0.003495
```

Every transition under 30 eV was moved up by the 1.296 eV that brings the gap to HSE06's, with its dipole kept, and ε₁ was found again. That takes the mean static permittivity from 4.18 to 3.72, with principal values from 3.61 to 3.92.

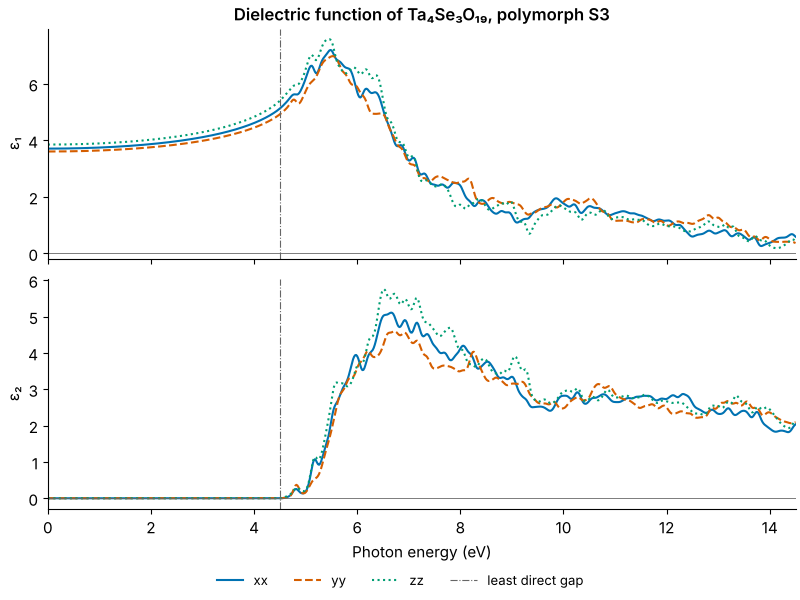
The real (top) and imaginary (bottom) diagonal parts of the dielectric tensor from independent transitions in r²SCAN+rVV10, moved up by 1.30 eV to HSE06's gap, smoothed by 0.05 eV.

The table gives the tensor that results, in the axes above, each value as a mean over 0.02 eV. The complex index is n + ik = √ε, the absorption coefficient is α = 4πk/λ, and the reflectance face on is |(√ε − 1)/(√ε + 1)|². In the table n, k and α are those of the mean of the tensor's diagonal, and R is the mean over its three principal polarisations.

| Energy (eV) | ε₁ xx | ε₁ yy | ε₁ zz | ε₁ xy | ε₁ xz | ε₁ yz | ε₂ xx | ε₂ yy | ε₂ zz | ε₂ xy | ε₂ xz | ε₂ yz | n | k | α (1/µm) | R (%) |
| --- | --- | --- | --- | --- | --- | --- | --- | --- | --- | --- | --- | --- | --- | --- | --- | --- |
| 0.0 | 3.71 | 3.61 | 3.85 | -0.01 | -0.12 | 0.00 | 0.00 | 0.00 | 0.00 | 0.00 | 0.00 | 0.00 | 1.929 | 0.000 | 0.00 | 10.1 |
| 0.5 | 3.72 | 3.62 | 3.86 | -0.01 | -0.12 | 0.00 | 0.00 | 0.00 | 0.00 | 0.00 | 0.00 | 0.00 | 1.932 | 0.000 | 0.00 | 10.1 |
| 1.0 | 3.75 | 3.64 | 3.89 | -0.01 | -0.12 | 0.00 | 0.00 | 0.00 | 0.00 | 0.00 | 0.00 | 0.00 | 1.939 | 0.000 | 0.00 | 10.2 |
| 1.5 | 3.80 | 3.69 | 3.95 | -0.01 | -0.12 | 0.00 | 0.00 | 0.00 | 0.00 | 0.00 | 0.00 | 0.00 | 1.952 | 0.000 | 0.00 | 10.4 |
| 2.0 | 3.87 | 3.76 | 4.02 | -0.01 | -0.13 | 0.00 | 0.00 | 0.00 | 0.00 | 0.00 | 0.00 | 0.00 | 1.970 | 0.000 | 0.00 | 10.7 |
| 2.5 | 3.97 | 3.85 | 4.14 | -0.01 | -0.14 | 0.00 | 0.00 | 0.00 | 0.00 | 0.00 | 0.00 | 0.00 | 1.997 | 0.000 | 0.00 | 11.1 |
| 3.0 | 4.11 | 3.99 | 4.29 | -0.01 | -0.15 | 0.00 | 0.00 | 0.00 | 0.00 | 0.00 | 0.00 | 0.00 | 2.032 | 0.000 | 0.00 | 11.6 |
| 3.5 | 4.32 | 4.17 | 4.51 | 0.00 | -0.17 | -0.01 | 0.00 | 0.00 | 0.00 | 0.00 | 0.00 | 0.00 | 2.081 | 0.000 | 0.00 | 12.3 |
| 3.6 | 4.37 | 4.22 | 4.56 | 0.00 | -0.17 | -0.01 | 0.00 | 0.00 | 0.00 | 0.00 | 0.00 | 0.00 | 2.093 | 0.000 | 0.00 | 12.5 |
| 3.7 | 4.42 | 4.27 | 4.62 | 0.00 | -0.18 | -0.01 | 0.00 | 0.00 | 0.00 | 0.00 | 0.00 | 0.00 | 2.106 | 0.000 | 0.00 | 12.7 |
| 3.8 | 4.48 | 4.32 | 4.69 | 0.00 | -0.18 | -0.01 | 0.00 | 0.00 | 0.00 | 0.00 | 0.00 | 0.00 | 2.120 | 0.000 | 0.00 | 12.9 |
| 3.9 | 4.54 | 4.38 | 4.76 | 0.00 | -0.19 | -0.01 | 0.00 | 0.00 | 0.00 | 0.00 | 0.00 | 0.00 | 2.136 | 0.000 | 0.00 | 13.1 |
| 4.0 | 4.61 | 4.45 | 4.83 | 0.00 | -0.20 | -0.01 | 0.00 | 0.00 | 0.00 | 0.00 | 0.00 | 0.00 | 2.152 | 0.000 | 0.00 | 13.3 |
| 4.1 | 4.69 | 4.52 | 4.92 | 0.00 | -0.20 | -0.01 | 0.00 | 0.00 | 0.00 | 0.00 | 0.00 | 0.00 | 2.170 | 0.000 | 0.00 | 13.6 |
| 4.2 | 4.78 | 4.60 | 5.01 | 0.00 | -0.21 | -0.01 | 0.00 | 0.00 | 0.00 | 0.00 | 0.00 | 0.00 | 2.190 | 0.000 | 0.00 | 13.9 |
| 4.3 | 4.88 | 4.69 | 5.12 | 0.00 | -0.23 | -0.01 | 0.00 | 0.00 | 0.00 | 0.00 | 0.00 | 0.00 | 2.213 | 0.000 | 0.00 | 14.2 |
| 4.4 | 4.99 | 4.80 | 5.25 | 0.00 | -0.24 | -0.02 | 0.00 | 0.00 | 0.00 | 0.00 | 0.00 | 0.00 | 2.238 | 0.000 | 0.00 | 14.6 |
| 4.5 | 5.12 | 4.92 | 5.40 | 0.00 | -0.26 | -0.02 | 0.00 | 0.00 | 0.00 | 0.00 | 0.00 | 0.00 | 2.268 | 0.000 | 0.00 | 15.0 |
| 4.6 | 5.30 | 5.08 | 5.60 | 0.00 | -0.29 | -0.03 | 0.01 | 0.01 | 0.03 | 0.00 | -0.01 | 0.00 | 2.307 | 0.003 | 0.15 | 15.6 |
| 4.7 | 5.51 | 5.28 | 5.79 | 0.00 | -0.30 | -0.07 | 0.05 | 0.03 | 0.10 | -0.01 | -0.03 | 0.00 | 2.350 | 0.013 | 0.62 | 16.2 |
| 4.8 | 5.75 | 5.72 | 6.09 | -0.03 | -0.29 | -0.24 | 0.47 | 0.62 | 0.39 | -0.21 | 0.13 | -0.36 | 2.421 | 0.102 | 4.97 | 17.4 |
| 4.9 | 5.76 | 5.38 | 6.10 | 0.11 | -0.41 | 0.14 | 0.10 | 0.10 | 0.20 | 0.01 | -0.05 | -0.04 | 2.397 | 0.028 | 1.40 | 16.9 |
| 5.0 | 6.16 | 5.74 | 6.47 | 0.12 | -0.48 | 0.12 | 0.08 | 0.08 | 0.12 | 0.02 | -0.03 | 0.00 | 2.474 | 0.018 | 0.93 | 18.0 |
| 5.1 | 6.70 | 6.04 | 7.14 | 0.18 | -0.72 | 0.09 | 0.48 | 0.39 | 0.60 | 0.10 | -0.28 | 0.06 | 2.576 | 0.095 | 4.89 | 19.4 |
| 5.2 | 5.92 | 6.15 | 6.46 | -0.11 | 0.11 | 0.12 | 0.98 | 0.50 | 1.15 | 0.16 | -0.60 | 0.13 | 2.492 | 0.176 | 9.27 | 18.6 |
| 5.3 | 6.87 | 6.69 | 7.32 | 0.00 | -0.18 | 0.13 | 0.97 | 0.74 | 1.11 | 0.16 | -0.19 | 0.08 | 2.644 | 0.178 | 9.55 | 20.5 |
| 5.4 | 7.00 | 6.83 | 7.64 | -0.01 | -0.35 | 0.00 | 1.43 | 1.27 | 1.81 | 0.22 | -0.33 | 0.42 | 2.690 | 0.280 | 15.31 | 21.4 |
| 5.5 | 7.51 | 7.07 | 7.79 | 0.02 | -0.56 | -0.28 | 2.19 | 1.78 | 2.54 | 0.36 | -0.66 | 0.11 | 2.759 | 0.394 | 21.96 | 22.7 |
| 5.6 | 6.77 | 7.01 | 6.60 | -0.35 | 0.33 | -0.14 | 2.48 | 2.45 | 3.11 | 0.41 | -0.68 | 0.01 | 2.655 | 0.504 | 28.61 | 22.2 |
| 5.7 | 6.78 | 6.42 | 6.55 | -0.60 | 0.43 | -0.24 | 2.93 | 2.85 | 3.18 | 0.02 | -0.35 | 0.10 | 2.628 | 0.569 | 32.86 | 22.1 |
| 5.8 | 6.59 | 6.45 | 6.43 | -0.56 | 0.38 | -0.13 | 3.15 | 3.24 | 3.04 | -0.22 | 0.18 | -0.08 | 2.617 | 0.601 | 35.31 | 22.1 |
| 5.9 | 6.48 | 5.88 | 6.55 | -0.32 | 0.16 | -0.20 | 3.83 | 3.23 | 3.22 | -0.59 | 0.22 | -0.07 | 2.597 | 0.660 | 39.46 | 22.3 |
| 6.0 | 5.67 | 5.99 | 6.54 | 0.12 | -0.17 | -0.07 | 4.07 | 3.65 | 3.83 | -0.46 | 0.15 | 0.04 | 2.574 | 0.748 | 45.48 | 22.8 |
| 6.1 | 5.56 | 5.60 | 6.34 | 0.19 | -0.43 | -0.34 | 3.25 | 3.69 | 3.56 | -0.47 | -0.05 | -0.08 | 2.514 | 0.696 | 43.04 | 21.7 |
| 6.2 | 5.93 | 5.33 | 6.70 | 0.40 | -0.12 | -0.26 | 3.96 | 4.23 | 4.30 | -0.23 | -0.22 | -0.31 | 2.577 | 0.808 | 50.76 | 23.4 |
| 6.3 | 5.64 | 4.96 | 6.04 | 0.48 | -0.05 | -0.13 | 3.93 | 3.78 | 4.28 | 0.04 | 0.03 | -0.10 | 2.489 | 0.803 | 51.30 | 22.3 |
| 6.4 | 5.70 | 4.92 | 6.52 | 0.09 | -0.33 | -0.06 | 4.51 | 3.79 | 5.06 | 0.08 | -0.08 | -0.11 | 2.546 | 0.875 | 56.75 | 23.6 |
| 6.5 | 5.08 | 4.99 | 5.54 | 0.25 | -0.27 | -0.56 | 5.10 | 3.99 | 5.86 | 0.06 | 0.10 | -0.26 | 2.491 | 1.000 | 65.88 | 24.4 |
| 6.6 | 4.69 | 4.54 | 4.61 | 0.33 | -0.48 | -0.31 | 5.18 | 4.80 | 5.39 | 0.23 | -0.11 | -0.43 | 2.399 | 1.068 | 71.45 | 24.4 |
| 6.7 | 4.06 | 4.33 | 4.54 | 0.14 | -0.50 | -0.27 | 5.28 | 4.71 | 5.76 | 0.44 | -0.38 | -0.68 | 2.356 | 1.114 | 75.67 | 24.5 |
| 6.8 | 3.74 | 3.71 | 3.71 | -0.08 | -0.33 | 0.23 | 4.57 | 4.56 | 5.38 | 0.37 | -0.38 | -0.61 | 2.216 | 1.092 | 75.25 | 23.1 |
| 6.9 | 3.93 | 3.74 | 4.07 | -0.32 | -0.24 | 0.22 | 4.95 | 4.69 | 5.55 | 0.12 | -0.43 | -0.66 | 2.271 | 1.115 | 77.97 | 23.9 |
| 7.0 | 3.12 | 3.15 | 3.25 | -0.30 | 0.05 | 0.70 | 4.66 | 4.40 | 5.20 | -0.05 | -0.46 | -0.41 | 2.108 | 1.127 | 79.98 | 23.0 |
| 7.1 | 3.55 | 3.15 | 3.69 | -0.23 | -0.21 | 0.32 | 4.41 | 3.95 | 5.10 | -0.13 | -0.18 | -0.17 | 2.137 | 1.049 | 75.51 | 21.8 |
| 7.2 | 2.58 | 2.65 | 2.48 | -0.01 | -0.20 | 0.57 | 4.62 | 4.26 | 5.33 | -0.08 | -0.51 | -0.10 | 1.995 | 1.188 | 86.69 | 23.1 |
| 7.3 | 3.05 | 2.84 | 2.66 | 0.20 | -0.10 | 0.26 | 4.30 | 3.77 | 4.61 | -0.10 | -0.31 | -0.09 | 1.994 | 1.060 | 78.43 | 21.0 |
| 7.4 | 2.44 | 2.42 | 2.46 | 0.03 | 0.12 | 0.38 | 4.49 | 3.73 | 4.75 | 0.08 | -0.47 | -0.05 | 1.924 | 1.123 | 84.24 | 21.5 |
| 7.5 | 2.51 | 2.72 | 2.36 | -0.04 | -0.09 | 0.41 | 4.19 | 3.48 | 4.58 | 0.28 | -0.30 | -0.11 | 1.915 | 1.065 | 80.99 | 20.5 |
| 7.6 | 2.36 | 2.76 | 2.46 | -0.10 | 0.15 | 0.42 | 3.82 | 3.53 | 4.35 | 0.00 | -0.27 | 0.00 | 1.894 | 1.029 | 79.29 | 19.8 |
| 7.7 | 2.47 | 2.71 | 2.49 | -0.14 | -0.18 | 0.30 | 4.07 | 3.62 | 4.62 | 0.23 | -0.35 | 0.15 | 1.922 | 1.067 | 83.30 | 20.5 |
| 7.8 | 2.47 | 2.66 | 2.33 | -0.36 | 0.27 | 0.20 | 3.65 | 3.64 | 4.79 | -0.06 | -0.24 | 0.12 | 1.900 | 1.060 | 83.76 | 20.3 |
| 7.9 | 2.65 | 2.61 | 1.70 | -0.10 | -0.08 | 0.20 | 4.02 | 3.57 | 4.36 | -0.12 | -0.01 | 0.04 | 1.861 | 1.070 | 85.65 | 20.4 |
| 8.0 | 2.69 | 2.70 | 2.02 | -0.04 | -0.16 | 0.37 | 4.23 | 3.53 | 4.20 | -0.09 | -0.05 | 0.20 | 1.892 | 1.053 | 85.40 | 20.2 |
| 8.1 | 1.87 | 2.44 | 1.40 | 0.07 | -0.35 | 0.16 | 4.23 | 3.51 | 4.02 | 0.00 | -0.23 | 0.12 | 1.769 | 1.108 | 90.94 | 20.7 |
| 8.2 | 1.90 | 2.74 | 1.87 | -0.07 | -0.18 | 0.50 | 4.03 | 4.10 | 3.83 | -0.02 | -0.41 | 0.00 | 1.831 | 1.088 | 90.42 | 20.6 |
| 8.3 | 1.49 | 1.72 | 1.78 | -0.12 | -0.25 | 0.27 | 3.48 | 4.03 | 3.53 | -0.16 | -0.20 | 0.50 | 1.688 | 1.090 | 91.70 | 19.7 |
| 8.4 | 1.81 | 1.70 | 1.84 | 0.06 | -0.40 | 0.09 | 3.61 | 3.57 | 3.86 | -0.22 | -0.42 | 0.31 | 1.714 | 1.074 | 91.45 | 19.5 |
| 8.5 | 1.79 | 1.75 | 1.52 | 0.01 | -0.18 | 0.16 | 3.80 | 3.25 | 4.03 | -0.09 | -0.69 | 0.35 | 1.694 | 1.090 | 93.88 | 19.6 |
| 8.6 | 1.41 | 1.93 | 1.44 | 0.13 | -0.02 | 0.08 | 3.55 | 3.15 | 3.32 | 0.00 | -0.63 | 0.21 | 1.626 | 1.026 | 89.42 | 18.1 |
| 8.7 | 1.26 | 1.85 | 1.64 | 0.05 | 0.01 | 0.22 | 3.39 | 3.37 | 3.43 | 0.01 | -0.56 | 0.29 | 1.633 | 1.041 | 91.76 | 18.4 |
| 8.8 | 1.65 | 1.85 | 1.92 | -0.07 | -0.17 | 0.11 | 3.23 | 3.20 | 3.32 | 0.09 | -0.53 | 0.35 | 1.662 | 0.978 | 87.24 | 17.2 |
| 8.9 | 1.50 | 1.86 | 1.74 | -0.04 | 0.07 | -0.03 | 3.15 | 2.98 | 3.29 | 0.06 | -0.50 | 0.19 | 1.624 | 0.967 | 87.21 | 16.9 |
| 9.0 | 1.45 | 1.80 | 2.05 | -0.01 | -0.05 | 0.08 | 3.45 | 3.10 | 3.80 | 0.00 | -0.92 | 0.43 | 1.680 | 1.027 | 93.70 | 18.1 |
| 9.1 | 1.03 | 1.73 | 1.20 | 0.02 | 0.43 | -0.16 | 2.91 | 3.12 | 3.74 | -0.02 | -0.64 | 0.24 | 1.555 | 1.048 | 96.62 | 18.4 |
| 9.2 | 1.07 | 1.53 | 1.03 | 0.04 | 0.47 | -0.09 | 2.83 | 3.36 | 3.38 | 0.01 | -0.43 | 0.19 | 1.520 | 1.050 | 97.90 | 18.6 |
| 9.3 | 1.05 | 1.27 | 0.50 | 0.22 | 0.57 | -0.18 | 2.88 | 3.12 | 4.03 | 0.01 | -0.82 | 0.44 | 1.485 | 1.125 | 106.06 | 19.9 |
| 9.4 | 1.40 | 1.49 | 0.90 | 0.02 | 0.44 | -0.05 | 2.54 | 2.90 | 2.71 | 0.25 | -0.35 | 0.15 | 1.459 | 0.932 | 88.75 | 15.9 |
| 9.5 | 1.52 | 1.52 | 1.08 | -0.11 | 0.40 | -0.16 | 2.45 | 2.55 | 2.59 | 0.26 | -0.38 | 0.21 | 1.458 | 0.868 | 83.61 | 14.5 |
| 9.6 | 1.54 | 1.60 | 1.36 | -0.09 | 0.46 | -0.12 | 2.51 | 2.54 | 2.82 | 0.10 | -0.39 | 0.18 | 1.503 | 0.873 | 84.96 | 14.8 |
| 9.7 | 1.57 | 1.54 | 1.30 | -0.08 | 0.52 | -0.25 | 2.40 | 2.54 | 2.68 | 0.12 | -0.42 | 0.29 | 1.484 | 0.857 | 84.23 | 14.5 |
| 9.8 | 1.88 | 1.69 | 1.57 | -0.17 | 0.57 | -0.29 | 2.43 | 2.80 | 2.65 | 0.32 | -0.35 | 0.15 | 1.557 | 0.843 | 83.77 | 14.7 |
| 9.9 | 1.88 | 1.51 | 1.66 | -0.35 | 0.75 | -0.21 | 2.76 | 2.39 | 2.74 | 0.24 | -0.30 | 0.07 | 1.550 | 0.849 | 85.23 | 15.0 |
| 10.0 | 1.70 | 1.73 | 1.52 | -0.33 | 0.73 | -0.31 | 2.80 | 2.44 | 2.93 | 0.08 | -0.05 | 0.01 | 1.555 | 0.876 | 88.80 | 15.5 |
| 10.1 | 1.55 | 1.93 | 1.46 | -0.53 | 0.66 | -0.03 | 2.93 | 2.76 | 3.17 | -0.03 | 0.09 | -0.07 | 1.586 | 0.931 | 95.27 | 16.7 |
| 10.2 | 1.85 | 1.87 | 1.48 | -0.45 | 0.72 | -0.24 | 2.74 | 2.78 | 2.88 | -0.33 | 0.09 | 0.09 | 1.585 | 0.883 | 91.28 | 15.6 |
| 10.3 | 1.43 | 1.73 | 1.26 | -0.21 | 0.46 | -0.20 | 2.99 | 2.90 | 3.26 | -0.42 | 0.41 | 0.02 | 1.559 | 0.977 | 102.03 | 17.0 |
| 10.4 | 1.59 | 1.93 | 1.38 | -0.10 | 0.36 | -0.13 | 2.52 | 2.70 | 2.56 | -0.23 | 0.37 | -0.05 | 1.533 | 0.846 | 89.16 | 14.1 |
| 10.5 | 1.76 | 2.03 | 1.49 | -0.02 | 0.16 | -0.10 | 2.61 | 2.66 | 2.67 | -0.34 | 0.30 | -0.15 | 1.571 | 0.843 | 89.70 | 14.2 |
| 10.6 | 1.56 | 1.82 | 1.26 | -0.03 | 0.05 | 0.03 | 2.70 | 3.03 | 2.83 | -0.31 | 0.35 | -0.09 | 1.548 | 0.922 | 99.07 | 15.6 |
| 10.7 | 1.62 | 1.55 | 1.52 | 0.18 | -0.07 | 0.13 | 2.78 | 3.13 | 2.64 | -0.10 | 0.10 | 0.16 | 1.552 | 0.919 | 99.62 | 15.6 |
| 10.8 | 1.44 | 1.49 | 1.59 | -0.03 | -0.05 | -0.19 | 2.81 | 2.97 | 2.88 | -0.13 | -0.02 | 0.18 | 1.543 | 0.935 | 102.32 | 16.0 |
| 10.9 | 1.33 | 1.34 | 1.14 | -0.01 | 0.05 | -0.14 | 2.65 | 3.18 | 2.97 | -0.33 | 0.06 | 0.02 | 1.494 | 0.982 | 108.45 | 16.8 |
| 11.0 | 1.49 | 1.21 | 1.37 | 0.10 | -0.03 | -0.18 | 2.64 | 2.82 | 2.79 | -0.13 | -0.10 | 0.03 | 1.487 | 0.925 | 103.09 | 15.6 |
| 11.1 | 1.50 | 1.18 | 1.34 | 0.22 | 0.02 | -0.23 | 2.65 | 2.80 | 2.79 | -0.22 | -0.10 | -0.01 | 1.483 | 0.926 | 104.16 | 15.7 |
| 11.2 | 1.49 | 1.19 | 1.27 | 0.14 | 0.24 | -0.16 | 2.75 | 2.73 | 2.86 | 0.04 | -0.24 | -0.12 | 1.482 | 0.938 | 106.47 | 15.9 |
| 11.3 | 1.37 | 1.07 | 1.13 | 0.06 | 0.19 | -0.10 | 2.80 | 2.73 | 2.82 | -0.07 | 0.06 | -0.13 | 1.453 | 0.959 | 109.79 | 16.3 |
| 11.4 | 1.44 | 1.10 | 1.27 | 0.14 | 0.15 | -0.08 | 2.89 | 2.66 | 2.88 | 0.00 | -0.06 | -0.19 | 1.476 | 0.953 | 110.06 | 16.2 |
| 11.5 | 1.42 | 1.27 | 1.27 | 0.08 | 0.13 | 0.03 | 2.77 | 2.44 | 2.72 | -0.02 | -0.03 | -0.07 | 1.463 | 0.904 | 105.39 | 15.0 |
| 11.6 | 1.28 | 1.20 | 1.09 | 0.08 | 0.16 | -0.06 | 2.80 | 2.55 | 2.85 | -0.04 | -0.18 | -0.14 | 1.444 | 0.947 | 111.38 | 15.9 |
| 11.7 | 1.14 | 1.24 | 1.00 | 0.09 | 0.27 | 0.12 | 2.90 | 2.64 | 2.75 | 0.03 | -0.04 | -0.05 | 1.434 | 0.964 | 114.30 | 16.4 |
| 11.8 | 1.16 | 1.02 | 0.95 | 0.13 | 0.20 | -0.06 | 2.67 | 2.47 | 2.59 | 0.07 | -0.02 | 0.02 | 1.382 | 0.932 | 111.45 | 15.6 |
| 11.9 | 1.17 | 1.21 | 1.08 | 0.01 | 0.22 | -0.07 | 2.80 | 2.56 | 2.74 | 0.12 | -0.08 | -0.02 | 1.429 | 0.944 | 113.82 | 15.9 |
| 12.0 | 1.18 | 0.98 | 0.98 | 0.02 | 0.25 | -0.08 | 2.69 | 2.56 | 2.64 | 0.00 | -0.06 | -0.11 | 1.393 | 0.944 | 114.78 | 15.9 |
| 12.1 | 1.16 | 1.06 | 0.89 | 0.06 | 0.24 | -0.03 | 2.82 | 2.25 | 2.50 | 0.14 | -0.05 | -0.12 | 1.372 | 0.919 | 112.70 | 15.2 |
| 12.2 | 0.92 | 1.11 | 0.87 | -0.03 | 0.31 | 0.06 | 2.72 | 2.32 | 2.64 | 0.16 | 0.07 | -0.09 | 1.361 | 0.941 | 116.37 | 15.9 |
| 12.3 | 0.95 | 1.05 | 0.81 | -0.12 | 0.32 | 0.03 | 2.98 | 2.46 | 2.71 | 0.24 | 0.14 | -0.07 | 1.380 | 0.984 | 122.71 | 16.9 |
| 12.4 | 0.85 | 1.13 | 0.84 | -0.23 | 0.20 | 0.06 | 2.87 | 2.35 | 2.51 | 0.17 | 0.08 | -0.06 | 1.357 | 0.950 | 119.37 | 16.0 |
| 12.5 | 0.56 | 0.98 | 0.78 | -0.34 | 0.29 | 0.05 | 2.62 | 2.35 | 2.36 | 0.02 | 0.02 | 0.02 | 1.292 | 0.946 | 119.80 | 16.3 |
| 12.6 | 0.68 | 1.17 | 0.93 | -0.33 | 0.35 | 0.06 | 2.49 | 2.21 | 2.35 | -0.13 | 0.15 | -0.02 | 1.314 | 0.895 | 114.29 | 15.1 |
| 12.7 | 0.69 | 1.21 | 0.95 | -0.20 | 0.26 | 0.03 | 2.39 | 2.25 | 2.27 | -0.18 | 0.19 | -0.06 | 1.313 | 0.878 | 112.97 | 14.5 |
| 12.8 | 0.86 | 1.45 | 1.24 | -0.25 | 0.31 | 0.13 | 2.30 | 2.23 | 2.34 | -0.19 | 0.25 | 0.02 | 1.372 | 0.836 | 108.42 | 13.7 |
| 12.9 | 0.72 | 1.14 | 0.96 | -0.14 | 0.18 | 0.03 | 2.51 | 2.55 | 2.55 | -0.33 | 0.33 | 0.08 | 1.350 | 0.940 | 122.87 | 15.8 |
| 13.0 | 0.78 | 1.43 | 0.99 | -0.07 | 0.22 | -0.05 | 2.30 | 2.51 | 2.60 | -0.36 | 0.34 | 0.05 | 1.370 | 0.901 | 118.73 | 14.9 |
| 13.1 | 0.80 | 1.04 | 1.03 | 0.04 | 0.07 | 0.02 | 2.27 | 2.52 | 2.26 | -0.32 | 0.39 | -0.07 | 1.322 | 0.889 | 118.05 | 14.4 |
| 13.2 | 0.71 | 0.94 | 0.67 | 0.08 | -0.08 | 0.08 | 2.57 | 2.76 | 2.68 | -0.33 | 0.37 | 0.05 | 1.333 | 1.002 | 134.00 | 17.2 |
| 13.3 | 0.60 | 1.00 | 1.20 | 0.12 | -0.07 | 0.13 | 2.21 | 2.55 | 2.78 | -0.15 | 0.31 | 0.06 | 1.344 | 0.934 | 125.94 | 15.6 |
| 13.4 | 0.74 | 0.73 | 0.50 | 0.09 | -0.10 | -0.08 | 2.35 | 2.56 | 2.68 | -0.19 | 0.21 | 0.09 | 1.279 | 0.989 | 134.29 | 17.1 |
| 13.5 | 0.60 | 0.93 | 0.54 | 0.12 | -0.15 | 0.02 | 2.39 | 2.55 | 2.59 | -0.26 | 0.26 | 0.09 | 1.284 | 0.977 | 133.73 | 16.8 |
| 13.6 | 0.37 | 0.51 | 0.30 | 0.20 | -0.16 | 0.08 | 2.32 | 2.66 | 2.51 | -0.21 | 0.15 | 0.00 | 1.209 | 1.032 | 142.29 | 18.6 |
| 13.7 | 0.73 | 0.71 | 0.73 | 0.20 | -0.19 | 0.09 | 2.27 | 2.45 | 2.34 | -0.21 | 0.14 | 0.17 | 1.263 | 0.932 | 129.37 | 15.7 |
| 13.8 | 0.12 | 0.32 | 0.33 | 0.33 | -0.15 | -0.17 | 2.31 | 2.42 | 2.53 | -0.14 | 0.05 | 0.25 | 1.160 | 1.044 | 146.01 | 19.5 |
| 13.9 | 0.35 | 0.66 | 0.55 | 0.35 | -0.16 | -0.18 | 2.06 | 2.32 | 2.53 | -0.07 | 0.08 | 0.07 | 1.200 | 0.960 | 135.23 | 17.0 |
| 14.0 | 0.37 | 0.48 | 0.23 | 0.33 | -0.19 | -0.20 | 1.93 | 2.44 | 2.49 | 0.14 | -0.01 | 0.03 | 1.157 | 0.988 | 140.21 | 18.2 |
| 14.1 | 0.46 | 0.39 | 0.16 | 0.17 | -0.08 | -0.17 | 1.81 | 2.24 | 2.32 | 0.11 | 0.03 | -0.02 | 1.114 | 0.951 | 135.95 | 17.2 |
| 14.2 | 0.54 | 0.36 | 0.18 | 0.17 | -0.16 | -0.14 | 1.89 | 2.18 | 2.09 | 0.14 | -0.03 | -0.08 | 1.106 | 0.928 | 133.56 | 16.7 |
| 14.3 | 0.54 | 0.42 | 0.31 | 0.16 | -0.11 | -0.07 | 1.85 | 2.10 | 1.95 | 0.13 | -0.08 | -0.01 | 1.103 | 0.891 | 129.16 | 15.6 |
| 14.4 | 0.70 | 0.40 | 0.49 | 0.13 | -0.07 | -0.19 | 1.76 | 2.00 | 1.84 | 0.19 | -0.10 | -0.03 | 1.111 | 0.840 | 122.63 | 14.1 |
| 14.5 | 0.51 | 0.32 | 0.35 | 0.04 | -0.06 | -0.15 | 2.06 | 2.09 | 2.18 | 0.23 | -0.04 | -0.17 | 1.127 | 0.937 | 137.66 | 16.6 |
| 15.0 | 0.51 | 0.58 | 0.38 | -0.03 | 0.12 | 0.04 | 1.70 | 1.78 | 1.91 | -0.02 | -0.17 | -0.09 | 1.084 | 0.829 | 126.05 | 13.8 |
| 15.5 | 0.76 | 0.69 | 0.27 | -0.06 | 0.16 | 0.05 | 1.68 | 1.83 | 1.89 | 0.04 | 0.16 | -0.10 | 1.109 | 0.810 | 127.21 | 13.2 |
| 16.0 | 0.67 | 0.55 | 0.32 | 0.04 | 0.00 | 0.04 | 1.71 | 1.90 | 1.59 | -0.28 | -0.07 | -0.02 | 1.078 | 0.805 | 130.50 | 13.2 |
| 16.5 | 0.86 | 0.56 | 0.57 | 0.04 | 0.15 | -0.06 | 1.57 | 1.60 | 1.55 | 0.09 | 0.07 | 0.12 | 1.089 | 0.722 | 120.74 | 11.0 |
| 17.0 | 0.42 | 0.26 | 0.41 | -0.10 | -0.16 | -0.01 | 1.65 | 1.47 | 1.41 | 0.11 | 0.11 | 0.01 | 0.979 | 0.773 | 133.11 | 13.3 |
| 17.5 | 0.49 | 0.40 | 0.46 | 0.00 | -0.11 | -0.06 | 1.58 | 1.38 | 1.55 | -0.05 | -0.01 | -0.01 | 1.004 | 0.749 | 132.78 | 12.3 |
| 18.0 | 0.49 | 0.47 | 0.54 | -0.04 | -0.07 | 0.00 | 1.52 | 1.43 | 1.44 | -0.05 | 0.07 | -0.05 | 1.011 | 0.724 | 132.03 | 11.5 |
| 18.5 | 0.43 | 0.45 | 0.43 | -0.02 | -0.10 | 0.04 | 1.48 | 1.37 | 1.47 | 0.03 | -0.05 | -0.08 | 0.986 | 0.731 | 137.14 | 12.0 |
| 19.0 | 0.23 | 0.47 | 0.44 | 0.05 | -0.08 | 0.03 | 1.41 | 1.44 | 1.48 | 0.00 | -0.09 | 0.02 | 0.967 | 0.747 | 143.81 | 12.8 |
| 19.5 | 0.35 | 0.31 | 0.27 | 0.07 | -0.03 | 0.09 | 1.35 | 1.26 | 1.37 | 0.01 | -0.05 | -0.02 | 0.914 | 0.726 | 143.42 | 12.8 |
| 20.0 | 0.39 | 0.38 | 0.32 | 0.07 | -0.01 | 0.03 | 1.27 | 1.20 | 1.29 | 0.03 | -0.03 | 0.06 | 0.913 | 0.687 | 139.20 | 11.6 |
| 20.5 | 0.25 | 0.31 | 0.32 | -0.03 | 0.04 | 0.05 | 1.23 | 1.11 | 1.29 | 0.06 | -0.14 | 0.05 | 0.877 | 0.690 | 143.36 | 12.3 |
| 21.0 | 0.32 | 0.37 | 0.23 | -0.02 | 0.04 | 0.03 | 1.24 | 1.14 | 1.29 | 0.02 | -0.10 | 0.05 | 0.886 | 0.692 | 147.35 | 12.2 |
| 21.5 | 0.28 | 0.32 | 0.15 | 0.00 | 0.11 | -0.03 | 1.15 | 1.12 | 1.11 | 0.02 | -0.06 | 0.02 | 0.839 | 0.671 | 146.31 | 12.5 |
| 22.0 | 0.26 | 0.39 | 0.18 | -0.05 | 0.09 | 0.01 | 1.13 | 1.03 | 1.05 | 0.00 | -0.02 | 0.01 | 0.833 | 0.643 | 143.46 | 11.8 |
| 22.5 | 0.24 | 0.37 | 0.21 | -0.04 | 0.10 | -0.05 | 1.07 | 1.08 | 0.98 | -0.04 | 0.00 | 0.03 | 0.822 | 0.634 | 144.54 | 11.8 |
| 23.0 | 0.20 | 0.33 | 0.22 | -0.02 | 0.02 | -0.03 | 1.02 | 1.02 | 0.99 | 0.00 | 0.06 | 0.00 | 0.802 | 0.630 | 146.77 | 12.0 |
| 23.5 | 0.20 | 0.32 | 0.25 | 0.01 | 0.02 | 0.03 | 1.03 | 1.04 | 1.00 | -0.01 | 0.05 | 0.03 | 0.811 | 0.630 | 150.13 | 11.8 |
| 24.0 | 0.30 | 0.33 | 0.20 | 0.01 | 0.01 | -0.04 | 1.00 | 0.95 | 0.98 | -0.02 | 0.00 | 0.00 | 0.804 | 0.609 | 148.09 | 11.4 |
| 24.5 | 0.10 | 0.16 | 0.09 | 0.01 | 0.00 | -0.02 | 0.94 | 1.01 | 0.90 | 0.02 | -0.02 | 0.00 | 0.733 | 0.648 | 160.84 | 14.4 |
| 25.0 | 0.02 | 0.10 | 0.08 | 0.01 | 0.05 | 0.00 | 0.89 | 0.90 | 0.82 | 0.00 | 0.00 | 0.02 | 0.685 | 0.635 | 160.82 | 15.5 |

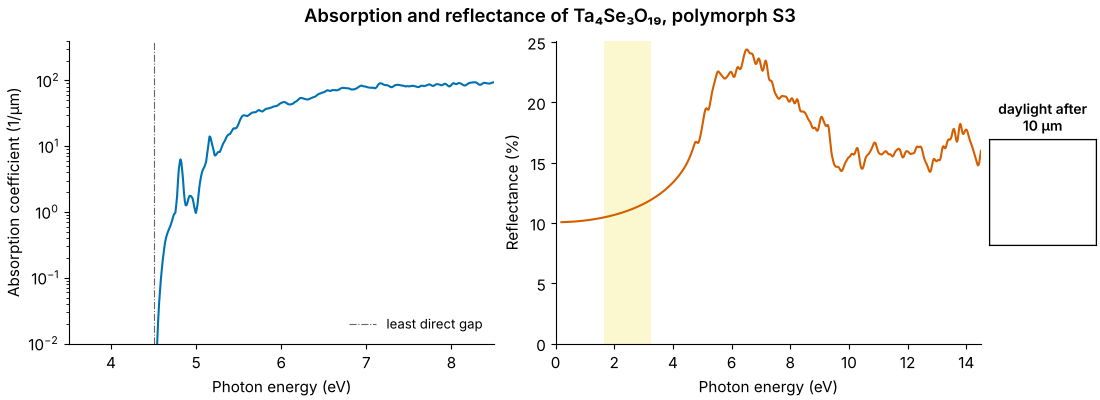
The absorption coefficient of the mean permittivity (left), and the reflectance face on as a mean over polarisations, smoothed by 0.05 eV (middle), moved up by 1.30 eV to HSE06's gap. Yellow marks the visible range. The square is the colour of daylight after 10 µm of the crystal, with no loss to reflection.

Daylight that has passed 10 µm of the crystal has the CIELAB coordinates L* 100, a* 0, b* 0, which is colourless. With no shift it has L* 100, a* 0, b* 0, which is colourless. Daylight and the eye are the CIE's standards, D65 and the observer of 1931.

These are the most prominent peaks of the mean ε₂ between bands below 15 eV, after smoothing by 0.1 eV. The shares are those of the transitions within 0.25 eV of each, by the shells on which they start and end.

| Energy (eV) | ε₂ | Largest shares |
| --- | --- | --- |
| 6.66 | 5.03 | O p → Ta d 59% and O p → O p 19% |

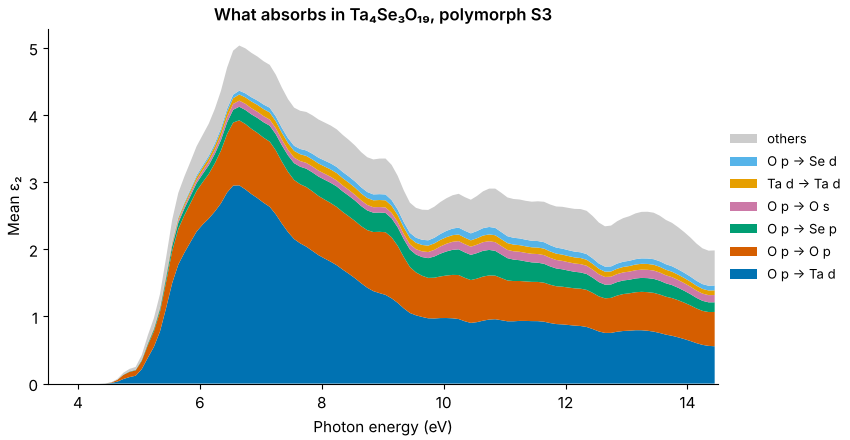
The mean ε₂, moved up by 1.30 eV to HSE06's gap, smoothed by 0.1 eV and split by the shells on which its transitions start and end. The shares are those at the coarser mesh's points, by the states' weights in the atoms' spheres.

#### Energy loss and films

A fast electron loses energy in proportion to −Im(1/ε), which peaks at a plasmon, where ε₁ passes through zero. A peak at which ε₁ stays far from zero comes from transitions between bands, and the main plasmon can lie above the range shown. Local fields, which are left out, move such peaks, and transitions above 30 eV count here only by their static part. The curve is highest near the end of its range, and isn't reliable there, since local fields can damp such a rise strongly and the calculated bands are running out.

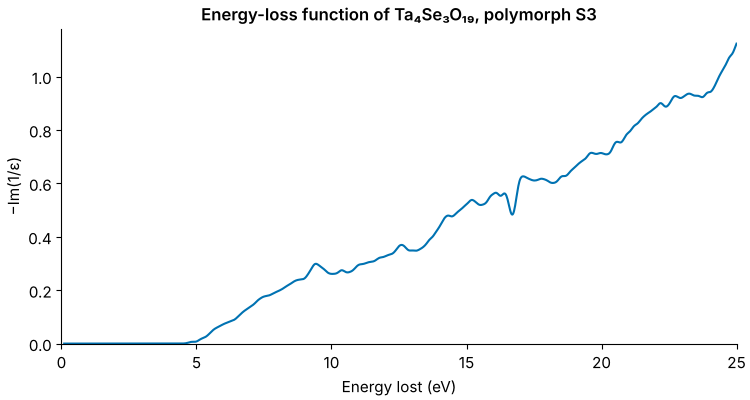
The loss function of the mean permittivity, as fast electrons would see it at small angles, moved up by 1.30 eV to HSE06's gap, smoothed by 0.1 eV.

A free-standing film of thickness d passes the share |(1 − r²) e^(iδ) / (1 − r² e^(2iδ))|² of the light, with r = (√ε − 1)/(√ε + 1) and δ = 2π √ε d/λ. The table gives it in %, for the mean permittivity.

| Wavelength (nm) | 50 nm | 200 nm | 1000 nm |
| --- | --- | --- | --- |
| 193 | 3.1 | 0.0 | 0.0 |
| 248 | 93.5 | 77.0 | 30.2 |
| 355 | 62.7 | 66.7 | 72.6 |
| 405 | 62.6 | 99.9 | 97.9 |
| 486 | 65.8 | 68.9 | 80.4 |
| 589 | 71.0 | 70.6 | 74.5 |
| 656 | 74.2 | 84.7 | 100.0 |
| 1064 | 86.9 | 77.7 | 71.3 |
| 1550 | 93.1 | 66.5 | 66.5 |
| 2500 | 97.2 | 74.6 | 67.1 |

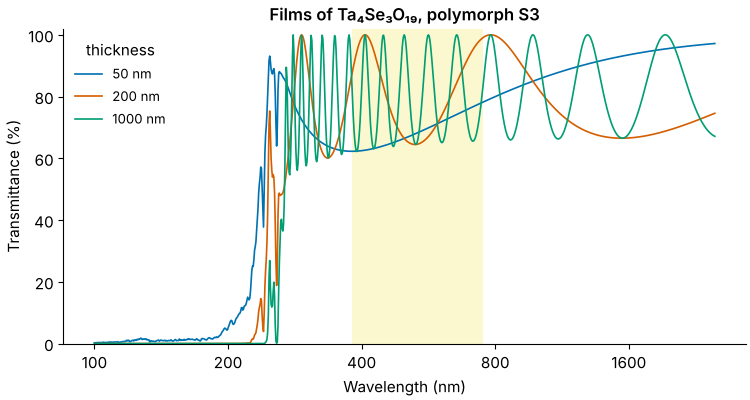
The transmittance of free-standing films of fine grains, with their interference fringes, moved up by 1.30 eV to HSE06's gap. Yellow marks the visible range.

#### Refractive index

Under the gap the principal indices are the roots of the tensor's eigenvalues, and the birefringence is the greatest less the least. The lattice's part, which lowers the index in the infrared, is left out.

| Wavelength (nm) | Least | Middle | Greatest | Mean | Birefringence |
| --- | --- | --- | --- | --- | --- |
| 355 | 2.042 | 2.054 | 2.145 | 2.080 | 0.103 |
| 405 | 2.001 | 2.013 | 2.097 | 2.037 | 0.096 |
| 486 | 1.965 | 1.976 | 2.056 | 1.999 | 0.091 |
| 589 | 1.942 | 1.953 | 2.029 | 1.975 | 0.087 |
| 656 | 1.933 | 1.944 | 2.019 | 1.965 | 0.086 |
| 1064 | 1.911 | 1.922 | 1.994 | 1.942 | 0.082 |
| 1550 | 1.905 | 1.915 | 1.986 | 1.935 | 0.082 |
| 2500 | 1.901 | 1.911 | 1.982 | 1.931 | 0.081 |
| 5000 | 1.899 | 1.910 | 1.980 | 1.930 | 0.081 |

The Abbe number is (n₅₈₉ − 1)/(n₄₈₆ − n₆₅₆) = 0.9748/0.03391 = 29. Infrared phonons and excitons, which are missing, would both lower it.

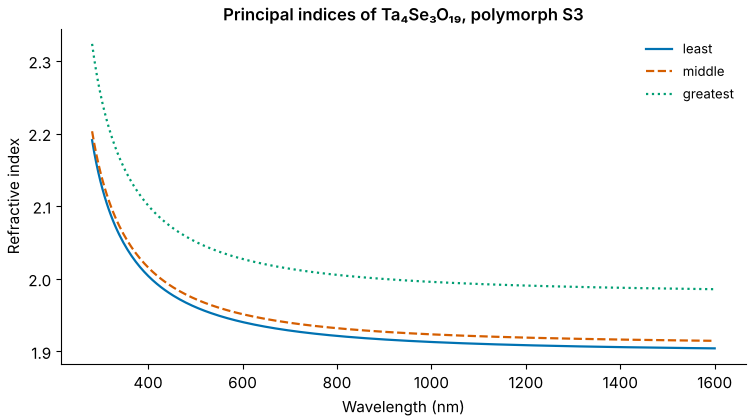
The three principal refractive indices where the crystal doesn't absorb by direct transitions, moved up by 1.30 eV to HSE06's gap. The lattice's part is left out.

Up to 3.38 eV the mean permittivity fits Sellmeier's form n² = 2.0481 + 1.6747 λ²/(λ² − 0.03342), with λ in µm, and misses by 2.1e-04 as a root mean square. From it come the group index, n − λ dn/dλ, and the dispersion of the group velocity, λ³/(2πc²) d²n/dλ². The lattice's part, which turns the dispersion negative in the infrared, is left out.

| Wavelength (nm) | Index | Group index | Dispersion (fs²/mm) |
| --- | --- | --- | --- |
| 405 | 2.037 | 2.302 | 737 |
| 486 | 2.000 | 2.160 | 495 |
| 589 | 1.975 | 2.075 | 352 |
| 656 | 1.966 | 2.043 | 298 |
| 1064 | 1.943 | 1.970 | 158 |
| 1550 | 1.936 | 1.948 | 104 |
| 2500 | 1.932 | 1.936 | 63 |

#### Error bars

Each value was found again from the coarser mesh's spectrum, and with the gap raised by its own error bar. Its error bar is the root of the sum of the two changes' squares. That covers the sampling of the Brillouin zone alone. The last column has each value with r²SCAN+rVV10's own gap, and so shows how much it hangs on the functional. Neither covers excitons, local fields or the lattice's motion.

|  | Finer mesh | Coarser mesh | Gap raised by its error bar | ± | Shifted by 1.07 eV | With no shift |
| --- | --- | --- | --- | --- | --- | --- |
| Mean electronic permittivity after the shift | 3.723 | 3.727 | 3.720 | 0.005 | 3.791 | 4.178 |
| Least principal permittivity | 3.605 | 3.608 | 3.602 | 0.004 | 3.670 | 4.034 |
| Greatest principal permittivity | 3.918 | 3.922 | 3.915 | 0.005 | 3.993 | 4.419 |
| Mean index at 589 nm | 1.9748 | 1.9761 | 1.9739 | 0.0016 | 1.9969 | 2.1281 |
| Birefringence at 589 nm without local fields | 0.0872 | 0.0873 | 0.0870 | 0.0002 | 0.0898 | 0.1070 |
| Abbe number | 28.7 | 28.7 | 28.8 | 0.1 | 26.5 | 16.2 |
| Energy at which absorption first reaches 1 per µm (eV) | 4.760 | 4.762 | 4.766 | 0.006 | 4.533 | 3.480 |
| Absorption 0.5 eV above the least direct gap (1/µm) | 1.06 | 1.24 | 1.07 | 0.18 | 0.99 | 0.75 |
| Absorption 1 eV above the least direct gap (1/µm) | 23.02 | 18.92 | 23.19 | 4.10 | 22.09 | 17.43 |
| Reflectance at 589 nm (%) | 10.74 | 10.76 | 10.72 | 0.02 | 11.07 | 13.00 |

The error bar of HSE06's gaps is the 0.0103 eV between its two meshes, and covers the mesh alone.

#### Limits

The least gap is 0.15 eV under the least direct one, and absorption between the two, which needs a phonon, a turned spin or both, is left out.

HSE06's own direct gap is as low as 4.37 eV at its few points, so the single shift's 4.51 eV is too high.

The shift rests on HSE06. Another hybrid can give another gap, which the error bars don't cover.

Local fields differ between the axes, so they can change the birefringence by far more than its error bar here. A self-consistent response to a field includes them, and this spectrum doesn't.

Transitions within an open shell (d–d or f–f), which are weak but can set a crystal's colour, aren't described by independent electrons. Nor are the multiplets and the pull of a hole left in such a shell, so an edge that starts on one is rough.

The shift is matched to the least gap, whose edges have opposite spins in r²SCAN, but light keeps an electron's spin. HSE06's own least direct gap within one spin is 4.37 eV at its few points, against 4.51 eV after that shift. The spectrum therefore probably starts too high, and the values with the shift matched to 4.37 eV are the likelier for the onset, colour and any solar efficiency. These are HSE06's levels at that gap.

```
 spin component 1
 k-point     4 :       0.5000    0.5000    0.0000
  band No.  band energies     occupation
     92       1.0614      1.00000
     93       1.2998      1.00000
     94       5.6747      0.00000
     95       6.1351      0.00000
```

That gap is 5.6747 − 1.2998 = 4.375 eV, so the shift that matches it is 4.375 − 3.209 = 1.17 eV. The same spectrum was read again with that shift. The other tables and the pictures keep the first one.

| Quantity | Matched to the least gap | Matched to the least direct gap |
| --- | --- | --- |
| Shift (eV) | 1.30 | 1.17 |
| Least direct gap (eV) | 4.51 | 4.37 |
| Energy at which absorption first reaches 1 per µm (eV) | 4.76 | 4.63 |
| Mean permittivity | 3.72 | 3.76 |
| Mean index at 589 nm | 1.975 | 1.987 |
| Colour of daylight after 10 µm (CIELAB) | L* 100, a* 0, b* 0 | L* 100, a* 0, b* 0 |



Further known sources of error: the limited number of empty bands.

## Carrier masses of Ta4Se3O19 (S3)

The bands are VASP's, in r²SCAN, with a Hubbard U where the polymorph has one.

The values are those of state S3, which stands for the polymorph.

### The bands

The cell, in Å, is the one relaxed in r²SCAN+rVV10, with 26 atoms. Tensors below are in its Cartesian frame, directions in square brackets are the nearest short multiples of its vectors, within 8°, and k-points are fractions of its reciprocal vectors.

```
    7.1486     0.0070    -0.0056
    3.3807     6.3848    -0.0013
    2.2686    -0.8528     7.8579
```

The density was found in r²SCAN without spin–orbit coupling, in VASP, with plane waves to 500 eV on a 4×4×4 mesh. rVV10, which serves the forces, is left out. No Hubbard term is added. The moments were started parallel, which needn't be the lowest order, and the cell ended with 2.0 μB. That state is kept at every temperature. That parts the two spins' edges by 354 meV for holes and 115 meV for electrons. Once heat disorders the moments both spins would count alike, which can double a band's effective density of states and add up to (k/e) ln 2 to the size of its Seebeck coefficient.

VASP printed these iterations, with the energy, its change and the residuals:

```
       N       E                     dE             d eps       ncg     rms          rms(c)
DAV:   1     0.199158859083E+04    0.19916E+04   -0.10045E+05 16856   0.156E+03
DAV:   2    -0.285510270865E+03   -0.22771E+04   -0.21776E+04 27584   0.750E+02
DAV:   3    -0.506847296860E+03   -0.22134E+03   -0.21911E+03 23768   0.213E+02
DAV:   4    -0.516562818664E+03   -0.97155E+01   -0.96708E+01 25976   0.476E+01
DAV:   5    -0.516769407256E+03   -0.20659E+00   -0.20597E+00 25304   0.696E+00
DAV:   6    -0.516776541017E+03   -0.71338E-02   -0.71189E-02 25728   0.137E+00    0.653E+01
DAV:   7    -0.421010648899E+03    0.95766E+02   -0.23736E+01 22752   0.212E+01    0.569E+01
DAV:   8    -0.411250456322E+03    0.97602E+01   -0.85936E+01 24944   0.413E+01    0.453E+01
DAV:   9    -0.430516514507E+03   -0.19266E+02   -0.11225E+02 24475   0.552E+01    0.289E+01
DAV:  10    -0.410668996952E+03    0.19848E+02   -0.59650E+01 24736   0.401E+01    0.915E+00
DAV:  11    -0.411337912585E+03   -0.66892E+00   -0.41244E+00 23880   0.888E+00    0.557E+00
DAV:  12    -0.411393562554E+03   -0.55650E-01   -0.81487E-01 26200   0.475E+00    0.510E+00
DAV:  13    -0.411379101789E+03    0.14461E-01   -0.65845E-02 23560   0.135E+00    0.564E+00
DAV:  14    -0.411358501584E+03    0.20600E-01   -0.41162E-02 23960   0.110E+00    0.369E+00
DAV:  15    -0.411361310927E+03   -0.28093E-02   -0.39145E-03 24504   0.371E-01    0.220E+00
DAV:  16    -0.411354034945E+03    0.72760E-02   -0.10314E-02 23264   0.584E-01    0.218E+00
DAV:  17    -0.411353055722E+03    0.97922E-03   -0.18450E-03 24576   0.225E-01    0.148E+00
DAV:  18    -0.411352376711E+03    0.67901E-03   -0.61376E-04 23360   0.141E-01    0.798E-01
DAV:  19    -0.411351762812E+03    0.61390E-03   -0.10802E-03 23688   0.193E-01    0.366E-01
DAV:  20    -0.411351618779E+03    0.14403E-03   -0.85871E-05 12384   0.639E-02    0.329E-01
DAV:  21    -0.411351537769E+03    0.81010E-04   -0.47488E-04 21800   0.825E-02    0.154E-01
DAV:  22    -0.411351520881E+03    0.16888E-04   -0.20381E-05 10440   0.286E-02    0.701E-02
DAV:  23    -0.411351522514E+03   -0.16325E-05   -0.73312E-06 10000   0.232E-02
   1 F= -.41135152E+03 E0= -.41135152E+03  d E =-.290693E-15  mag=     2.0000
```

Transport needs the bands' slopes within a few kT of each edge, which a uniform mesh smooths over where a valley is narrow. So the levels were found on an 8×6×6 mesh, and its spacing was then halved, up to three times, wherever a band bends sharply near an edge. That gave 169 distinct k-points, 148 of them on the uniform mesh. 20 valence and 10 conduction levels come within 1.2 eV of the edges, and BoltzTraP2 fitted each by a Fourier series that reaches 89 Å in real space. The density, the levels and the fit took 4216 s on 16 CPUs (AMD EPYC).

These are the levels in eV that VASP returned at the 160 k-points that come nearest to either edge, with the nearest first. V1 is the highest valence level and C1 the lowest conduction level.

| k | V3 | V2 | V1 | C1 | C2 | C3 |
| --- | --- | --- | --- | --- | --- | --- |
| (0.5, 0.5, 0.5) | 1.7709 | 2.0929 | 2.1694 | 5.2964 | 5.3728 | 5.5505 |
| (0, 0, 0.5) | 1.6933 | 2.1051 | 2.1209 | 5.2350 | 5.3555 | 5.4289 |
| (0.125, 0, 0.5) | 1.6971 | 2.0991 | 2.1203 | 5.2377 | 5.3620 | 5.4802 |
| (0.125, 0.167, 0.5) | 1.7299 | 2.1051 | 2.1312 | 5.2390 | 5.3669 | 5.4520 |
| (0, 0, 0) | 1.7149 | 2.0794 | 2.1239 | 5.2394 | 5.3926 | 5.4791 |
| (0, 0, 0.333) | 1.6964 | 2.0991 | 2.1214 | 5.2396 | 5.3697 | 5.4854 |
| (0.125, 0, 0.333) | 1.7170 | 2.1044 | 2.1116 | 5.2402 | 5.3689 | 5.5092 |
| (0.125, 0.167, 0.333) | 1.7342 | 2.0991 | 2.1283 | 5.2407 | 5.3617 | 5.4162 |
| (0, 0, 0.167) | 1.7071 | 2.0860 | 2.1231 | 5.2409 | 5.3863 | 5.5291 |
| (0.375, 0.333, 0.5) | 1.7654 | 2.0958 | 2.1607 | 5.2770 | 5.3717 | 5.5029 |
| (0.375, 0.5, 0.5) | 1.7716 | 2.0916 | 2.1607 | 5.2902 | 5.3750 | 5.5891 |
| (0.125, 0, 0.167) | 1.7240 | 2.0885 | 2.1169 | 5.2431 | 5.3821 | 5.5112 |
| (0, 0.167, 0.333) | 1.7175 | 2.0888 | 2.1224 | 5.2432 | 5.3715 | 5.5189 |
| (0, 0.167, 0.167) | 1.7172 | 2.0766 | 2.1258 | 5.2435 | 5.3837 | 5.5528 |
| (0.125, 0, 0) | 1.7086 | 2.0755 | 2.1238 | 5.2436 | 5.3833 | 5.4957 |
| (0.25, 0.167, 0.5) | 1.7417 | 2.0983 | 2.1391 | 5.2437 | 5.3660 | 5.4613 |
| (0.125, 0, −0.333) | 1.6756 | 2.0866 | 2.1251 | 5.2441 | 5.3707 | 5.5447 |
| (0, 0.167, 0.5) | 1.7117 | 2.1022 | 2.1181 | 5.2448 | 5.3703 | 5.5381 |
| (0, 0.167, 0) | 1.7172 | 2.0775 | 2.1263 | 5.2453 | 5.3911 | 5.5153 |
| (0.125, 0, −0.167) | 1.6794 | 2.0754 | 2.1267 | 5.2455 | 5.3798 | 5.5668 |
| (0.5, 0.5, 0.333) | 1.7792 | 2.0941 | 2.1582 | 5.2900 | 5.3729 | 5.5064 |
| (0.125, −0.167, 0) | 1.7261 | 2.0645 | 2.1277 | 5.2458 | 5.3785 | 5.5471 |
| (0.25, 0, 0.333) | 1.7318 | 2.0935 | 2.1049 | 5.2464 | 5.3725 | 5.5430 |
| (0.25, 0, 0.5) | 1.7110 | 2.0871 | 2.1135 | 5.2465 | 5.3700 | 5.5854 |
| (0.125, 0.167, 0.167) | 1.7214 | 2.0895 | 2.1233 | 5.2469 | 5.3828 | 5.4658 |
| (0.125, −0.167, −0.167) | 1.7085 | 2.0626 | 2.1237 | 5.2470 | 5.3749 | 5.6238 |
| (0.375, 0.5, 0.333) | 1.7743 | 2.0879 | 2.1564 | 5.2852 | 5.3770 | 5.5240 |
| (0.125, 0.167, −0.333) | 1.7077 | 2.1038 | 2.1270 | 5.2482 | 5.3814 | 5.5807 |
| (0.125, −0.167, −0.333) | 1.6988 | 2.0718 | 2.1165 | 5.2486 | 5.3721 | 5.6610 |
| (0.125, −0.167, 0.167) | 1.7341 | 2.0741 | 2.1243 | 5.2489 | 5.3813 | 5.5689 |
| (0.25, 0, 0.167) | 1.7295 | 2.0784 | 2.1145 | 5.2493 | 5.3779 | 5.5200 |
| (0.25, −0.167, 0.167) | 1.7516 | 2.0591 | 2.1270 | 5.2493 | 5.3769 | 5.5704 |
| (0.125, 0.167, 0) | 1.7063 | 2.0878 | 2.1214 | 5.2495 | 5.3889 | 5.4857 |
| (0, 0.167, −0.167) | 1.7127 | 2.0901 | 2.1219 | 5.2501 | 5.3884 | 5.5823 |
| (0, 0.167, −0.333) | 1.7073 | 2.1039 | 2.1162 | 5.2502 | 5.3799 | 5.6264 |
| (0.125, −0.167, 0.5) | 1.7075 | 2.0834 | 2.1126 | 5.2505 | 5.3719 | 5.6578 |
| (0.25, 0.167, 0.333) | 1.7361 | 2.0991 | 2.1279 | 5.2507 | 5.3566 | 5.4231 |
| (0.5, 0.333, −0.333) | 1.7806 | 2.0843 | 2.1526 | 5.2761 | 5.3787 | 5.6007 |
| (0.25, −0.167, 0) | 1.7372 | 2.0542 | 2.1282 | 5.2512 | 5.3744 | 5.5912 |
| (0.375, 0.333, −0.333) | 1.7801 | 2.0975 | 2.1525 | 5.2704 | 5.3785 | 5.5765 |
| (0.25, 0, −0.333) | 1.6768 | 2.0730 | 2.1231 | 5.2514 | 5.3734 | 5.6578 |
| (0.5, 0.333, 0.5) | 1.7634 | 2.0868 | 2.1522 | 5.2856 | 5.3748 | 5.5780 |
| (0.25, 0, 0) | 1.7020 | 2.0653 | 2.1248 | 5.2516 | 5.3761 | 5.5410 |
| (0.125, 0.167, −0.167) | 1.6959 | 2.0952 | 2.1229 | 5.2518 | 5.3877 | 5.5803 |
| (0.25, 0.167, −0.333) | 1.7236 | 2.0929 | 2.1373 | 5.2519 | 5.3783 | 5.5765 |
| (0.125, −0.167, 0.333) | 1.7242 | 2.0836 | 2.1167 | 5.2522 | 5.3766 | 5.6484 |
| (0, 0.333, 0.167) | 1.7406 | 2.0661 | 2.1279 | 5.2523 | 5.3819 | 5.6283 |
| (0.25, 0.333, 0.5) | 1.7669 | 2.1012 | 2.1514 | 5.2639 | 5.3758 | 5.5146 |
| (0.125, −0.333, 0) | 1.7584 | 2.0580 | 2.1298 | 5.2529 | 5.3770 | 5.5943 |
| (0.25, −0.167, 0.333) | 1.7466 | 2.0639 | 2.1178 | 5.2531 | 5.3756 | 5.6119 |
| (0.25, 0, −0.167) | 1.6663 | 2.0632 | 2.1276 | 5.2533 | 5.3755 | 5.6165 |
| (0, 0.333, 0) | 1.7487 | 2.0680 | 2.1296 | 5.2535 | 5.3843 | 5.5733 |
| (0.125, 0.333, 0.167) | 1.7413 | 2.0803 | 2.1303 | 5.2540 | 5.3893 | 5.5418 |
| (0, 0.333, 0.333) | 1.7386 | 2.0712 | 2.1259 | 5.2546 | 5.3779 | 5.6622 |
| (0.375, 0, 0.5) | 1.7305 | 2.0718 | 2.1061 | 5.2549 | 5.3766 | 5.5542 |
| (0.375, 0, 0.333) | 1.7399 | 2.0712 | 2.1070 | 5.2550 | 5.3784 | 5.5267 |
| (0.25, −0.167, −0.167) | 1.7121 | 2.0529 | 2.1208 | 5.2551 | 5.3751 | 5.6854 |
| (0.125, −0.333, 0.167) | 1.7652 | 2.0595 | 2.1327 | 5.2554 | 5.3781 | 5.6248 |
| (0.125, −0.333, −0.167) | 1.7435 | 2.0570 | 2.1239 | 5.2558 | 5.3767 | 5.6768 |
| (0.25, −0.333, 0.167) | 1.7788 | 2.0567 | 2.1353 | 5.2559 | 5.3775 | 5.6227 |
| (0.125, 0.333, 0) | 1.7437 | 2.0833 | 2.1253 | 5.2560 | 5.3908 | 5.5421 |
| (0.375, 0.333, 0.333) | 1.7507 | 2.0948 | 2.1475 | 5.2850 | 5.3585 | 5.4216 |
| (0.125, 0.333, 0.333) | 1.7497 | 2.0876 | 2.1349 | 5.2565 | 5.3814 | 5.5357 |
| (0, 0.5, 0) | 1.7732 | 2.0593 | 2.1307 | 5.2572 | 5.3799 | 5.5932 |
| (0.125, 0.5, 0.167) | 1.7725 | 2.0626 | 2.1338 | 5.2572 | 5.3815 | 5.6320 |
| (0.125, 0.5, 0) | 1.7749 | 2.0645 | 2.1294 | 5.2576 | 5.3821 | 5.5980 |
| (0.25, −0.167, 0.5) | 1.7244 | 2.0656 | 2.1090 | 5.2576 | 5.3738 | 5.6958 |
| (0.25, −0.167, −0.333) | 1.7043 | 2.0590 | 2.1111 | 5.2576 | 5.3749 | 5.7747 |
| (0.375, −0.167, 0.167) | 1.7600 | 2.0527 | 2.1311 | 5.2576 | 5.3795 | 5.5972 |
| (0.25, 0.333, 0.333) | 1.7510 | 2.0951 | 2.1459 | 5.2682 | 5.3697 | 5.4280 |
| (0.375, 0.5, −0.333) | 1.7845 | 2.0967 | 2.1459 | 5.2847 | 5.3767 | 5.5955 |
| (0.375, −0.167, 0.333) | 1.7599 | 2.0565 | 2.1229 | 5.2579 | 5.3787 | 5.5751 |
| (0.25, 0.167, −0.167) | 1.6994 | 2.0863 | 2.1293 | 5.2581 | 5.3813 | 5.5702 |
| (0.25, −0.333, 0) | 1.7731 | 2.0575 | 2.1286 | 5.2583 | 5.3778 | 5.6224 |
| (0.5, 0, 0.5) | 1.7396 | 2.0630 | 2.1039 | 5.2583 | 5.3802 | 5.5197 |
| (0.25, 0.5, 0.333) | 1.7708 | 2.0778 | 2.1454 | 5.2711 | 5.3807 | 5.6073 |
| (0.375, 0, 0.167) | 1.7292 | 2.0615 | 2.1190 | 5.2584 | 5.3811 | 5.5669 |
| (0, 0.333, 0.5) | 1.7406 | 2.0775 | 2.1257 | 5.2586 | 5.3770 | 5.7017 |
| (0, 0.333, −0.167) | 1.7502 | 2.0736 | 2.1293 | 5.2589 | 5.3841 | 5.6346 |
| (0.375, 0.167, 0.5) | 1.7464 | 2.0880 | 2.1320 | 5.2589 | 5.3730 | 5.5345 |
| (0.125, 0.333, 0.5) | 1.7561 | 2.0971 | 2.1339 | 5.2590 | 5.3787 | 5.6060 |
| (0.125, −0.333, −0.333) | 1.7371 | 2.0591 | 2.1201 | 5.2594 | 5.3755 | 5.7591 |
| (0, 0.5, 0.167) | 1.7655 | 2.0591 | 2.1311 | 5.2596 | 5.3798 | 5.6527 |
| (0.375, 0, −0.333) | 1.7059 | 2.0615 | 2.1175 | 5.2597 | 5.3790 | 5.6565 |
| (0.25, 0.167, 0.167) | 1.7216 | 2.0979 | 2.1129 | 5.2598 | 5.3664 | 5.4426 |
| (0.375, 0, 0) | 1.7028 | 2.0538 | 2.1282 | 5.2598 | 5.3793 | 5.5978 |
| (0.25, 0.167, 0) | 1.7051 | 2.0882 | 2.1184 | 5.2601 | 5.3751 | 5.4783 |
| (0.375, 0.167, −0.333) | 1.7432 | 2.0798 | 2.1379 | 5.2601 | 5.3784 | 5.6178 |
| (0.438, 0.417, 0.25) | 1.7734 | 2.0944 | 2.1435 | 5.2883 | 5.3603 | 5.4096 |
| (0.375, −0.333, 0.333) | 1.7783 | 2.0690 | 2.1434 | 5.2709 | 5.3788 | 5.6322 |
| (0.25, 0.5, 0.5) | 1.7703 | 2.0840 | 2.1433 | 5.2771 | 5.3774 | 5.6815 |
| (0.125, −0.333, 0.333) | 1.7555 | 2.0605 | 2.1295 | 5.2607 | 5.3771 | 5.7126 |
| (0.375, 0, −0.167) | 1.6857 | 2.0533 | 2.1272 | 5.2608 | 5.3797 | 5.6583 |
| (0.125, 0.333, −0.167) | 1.7479 | 2.0948 | 2.1222 | 5.2613 | 5.3879 | 5.6322 |
| (0, 0.333, −0.333) | 1.7438 | 2.0780 | 2.1274 | 5.2614 | 5.3806 | 5.7237 |
| (0.375, −0.167, 0) | 1.7435 | 2.0513 | 2.1287 | 5.2614 | 5.3792 | 5.6290 |
| (0.125, −0.333, 0.5) | 1.7427 | 2.0611 | 2.1228 | 5.2619 | 5.3752 | 5.7622 |
| (0.5, 0, 0.333) | 1.7326 | 2.0582 | 2.1118 | 5.2619 | 5.3824 | 5.5676 |
| (0.125, 0.333, −0.333) | 1.7515 | 2.1017 | 2.1257 | 5.2620 | 5.3831 | 5.7052 |
| (0.25, −0.333, 0.333) | 1.7709 | 2.0578 | 2.1341 | 5.2628 | 5.3769 | 5.6757 |
| (0, 0.5, 0.333) | 1.7535 | 2.0596 | 2.1313 | 5.2629 | 5.3783 | 5.7324 |
| (0.125, 0.5, 0.333) | 1.7628 | 2.0648 | 2.1360 | 5.2630 | 5.3795 | 5.6848 |
| (0.25, 0.5, 0.167) | 1.7790 | 2.0744 | 2.1368 | 5.2631 | 5.3834 | 5.5683 |
| (0.5, 0.167, −0.333) | 1.7576 | 2.0651 | 2.1310 | 5.2632 | 5.3808 | 5.5858 |
| (0.5, 0, 0) | 1.7034 | 2.0486 | 2.1303 | 5.2634 | 5.3828 | 5.6263 |
| (0.125, 0.5, −0.167) | 1.7677 | 2.0676 | 2.1276 | 5.2636 | 5.3815 | 5.6769 |
| (0.25, 0.333, −0.333) | 1.7701 | 2.1073 | 2.1379 | 5.2638 | 5.3818 | 5.6286 |
| (0, 0.5, 0.5) | 1.7503 | 2.0599 | 2.1307 | 5.2639 | 5.3766 | 5.7544 |
| (0.5, 0, 0.167) | 1.7154 | 2.0513 | 2.1246 | 5.2639 | 5.3838 | 5.6340 |
| (0.375, 0.5, 0.167) | 1.7905 | 2.0868 | 2.1397 | 5.2777 | 5.3754 | 5.4391 |
| (0.5, 0.333, −0.167) | 1.7917 | 2.0824 | 2.1392 | 5.2752 | 5.3780 | 5.5351 |
| (0.25, 0.333, 0) | 1.7549 | 2.0976 | 2.1190 | 5.2647 | 5.3812 | 5.4420 |
| (0.25, 0.5, 0) | 1.7873 | 2.0773 | 2.1275 | 5.2647 | 5.3842 | 5.5538 |
| (0.375, −0.167, 0.5) | 1.7431 | 2.0609 | 2.1109 | 5.2647 | 5.3775 | 5.6180 |
| (0.25, −0.333, −0.167) | 1.7596 | 2.0593 | 2.1207 | 5.2649 | 5.3781 | 5.7118 |
| (0.375, 0.167, −0.167) | 1.7241 | 2.0730 | 2.1341 | 5.2650 | 5.3801 | 5.5988 |
| (0.375, −0.333, 0.167) | 1.7886 | 2.0663 | 2.1384 | 5.2665 | 5.3798 | 5.6143 |
| (0.375, −0.167, −0.167) | 1.7232 | 2.0533 | 2.1184 | 5.2656 | 5.3809 | 5.7070 |
| (0.25, 0.333, −0.167) | 1.7635 | 2.1108 | 2.1171 | 5.2657 | 5.3842 | 5.5571 |
| (0.5, 0.167, −0.167) | 1.7504 | 2.0593 | 2.1345 | 5.2658 | 5.3820 | 5.6255 |
| (0.25, 0.333, 0.167) | 1.7443 | 2.0919 | 2.1303 | 5.2661 | 5.3717 | 5.4043 |
| (0.5, 0.5, 0.167) | 1.8025 | 2.0959 | 2.1375 | 5.2836 | 5.3619 | 5.3989 |
| (0.5, 0.167, 0.5) | 1.7490 | 2.0731 | 2.1190 | 5.2667 | 5.3787 | 5.5568 |
| (0.125, 0.5, 0.5) | 1.7589 | 2.0683 | 2.1331 | 5.2673 | 5.3772 | 5.7415 |
| (0.125, 0.5, −0.333) | 1.7604 | 2.0695 | 2.1292 | 5.2674 | 5.3789 | 5.7660 |
| (0.375, 0.333, 0.25) | 1.7515 | 2.0956 | 2.1363 | 5.2843 | 5.3497 | 5.3892 |
| (0.375, 0.167, 0.333) | 1.7364 | 2.0939 | 2.1157 | 5.2676 | 5.3720 | 5.5325 |
| (0.375, −0.333, 0.5) | 1.7631 | 2.0739 | 2.1358 | 5.2804 | 5.3767 | 5.6741 |
| (0.5, 0.333, 0.333) | 1.7575 | 2.0904 | 2.1356 | 5.2895 | 5.3737 | 5.5354 |
| (0.375, 0.167, 0) | 1.7175 | 2.0758 | 2.1222 | 5.2682 | 5.3773 | 5.5313 |
| (0.375, 0.417, 0.167) | 1.7775 | 2.0931 | 2.1354 | 5.2808 | 5.3515 | 5.3743 |
| (0.375, −0.167, −0.333) | 1.7248 | 2.0590 | 2.1085 | 5.2684 | 5.3792 | 5.7244 |
| (0.5, 0.167, 0) | 1.7347 | 2.0600 | 2.1271 | 5.2687 | 5.3823 | 5.6075 |
| (0.25, −0.333, −0.333) | 1.7519 | 2.0614 | 2.1183 | 5.2697 | 5.3765 | 5.8092 |
| (0.25, −0.333, 0.5) | 1.7566 | 2.0607 | 2.1248 | 5.2698 | 5.3754 | 5.7553 |
| (0.438, 0.417, 0.167) | 1.7859 | 2.0955 | 2.1334 | 5.2851 | 5.3477 | 5.3723 |
| (0.375, −0.333, 0) | 1.7878 | 2.0685 | 2.1272 | 5.2707 | 5.3803 | 5.5836 |
| (0.312, 0.25, 0.083) | 1.7347 | 2.0997 | 2.1124 | 5.2707 | 5.3582 | 5.4069 |
| (0.375, 0.333, −0.167) | 1.7828 | 2.0979 | 2.1328 | 5.2723 | 5.3764 | 5.4971 |
| (0.375, 0.167, 0.167) | 1.7273 | 2.0906 | 2.1081 | 5.2710 | 5.3757 | 5.5208 |
| (0.25, 0.5, −0.167) | 1.7856 | 2.0849 | 2.1248 | 5.2711 | 5.3826 | 5.6365 |
| (0.312, 0.333, 0.083) | 1.7580 | 2.0974 | 2.1212 | 5.2718 | 5.3529 | 5.3758 |
| (0.25, 0.5, −0.333) | 1.7779 | 2.0882 | 2.1319 | 5.2756 | 5.3789 | 5.7408 |
| (0.5, 0.167, 0.167) | 1.7302 | 2.0676 | 2.1144 | 5.2723 | 5.3830 | 5.6385 |
| (0.312, 0.25, 0.167) | 1.7332 | 2.0996 | 2.1173 | 5.2723 | 5.3519 | 5.3947 |
| (0.438, 0.333, 0.25) | 1.7581 | 2.0952 | 2.1314 | 5.2877 | 5.3631 | 5.4295 |
| (0.5, 0.5, 0.083) | 1.8118 | 2.0959 | 2.1307 | 5.2829 | 5.3468 | 5.3630 |
| (0.5, 0.167, 0.333) | 1.7363 | 2.0757 | 2.1085 | 5.2735 | 5.3801 | 5.6172 |
| (0.312, 0.333, 0.167) | 1.7503 | 2.0953 | 2.1287 | 5.2743 | 5.3472 | 5.3700 |
| (0.438, 0.417, −0.083) | 1.8064 | 2.0975 | 2.1289 | 5.2796 | 5.3605 | 5.3925 |
| (0.5, 0.5, 0) | 1.8153 | 2.0959 | 2.1285 | 5.2829 | 5.3389 | 5.3505 |
| (0.375, 0.5, −0.167) | 1.8023 | 2.0979 | 2.1282 | 5.2795 | 5.3787 | 5.4864 |
| (0.438, 0.5, 0) | 1.8129 | 2.0946 | 2.1282 | 5.2811 | 5.3528 | 5.3674 |
| (0.438, 0.5, −0.083) | 1.8117 | 2.0969 | 2.1281 | 5.2813 | 5.3628 | 5.3866 |
| (0.375, 0.417, 0.083) | 1.7890 | 2.0947 | 2.1280 | 5.2780 | 5.3479 | 5.3627 |
| (0.375, 0.333, 0) | 1.7758 | 2.0993 | 2.1189 | 5.2762 | 5.3572 | 5.3932 |
| (0.375, 0.5, 0) | 1.8063 | 2.0905 | 2.1275 | 5.2767 | 5.3758 | 5.4153 |
| (0.375, −0.333, −0.167) | 1.7750 | 2.0743 | 2.1189 | 5.2765 | 5.3803 | 5.6316 |
| (0.5, 0.417, 0) | 1.8086 | 2.0937 | 2.1266 | 5.2827 | 5.3554 | 5.3809 |
| (0.375, 0.333, 0.167) | 1.7589 | 2.0973 | 2.1257 | 5.2815 | 5.3425 | 5.3702 |

BoltzTraP2 returned 2.1694 eV for the valence band's top and 5.2344 eV for the conduction band's bottom. Their difference is a gap of 3.065 eV, against 3.058 eV in the run that relaxed the cell, which had rVV10 and other settings. The gap is left as it is, with no hybrid's correction.

A series can swing between its points, so 40 further k-points beside the edges were calculated and kept out of the fit:

| k | V1 calculated | V1 fitted | C1 calculated | C1 fitted |
| --- | --- | --- | --- | --- |
| (−0.002, 0.005, −0.012) | 2.1239 | 2.1239 | 5.2394 | 5.2394 |
| (−0.006, −0.026, −0.009) | 2.1239 | 2.1240 | 5.2395 | 5.2396 |
| (−0.047, −0.016, 0.032) | 2.1240 | 2.1242 | 5.2403 | 5.2405 |
| (−0.023, −0.068, 0.059) | 2.1235 | 2.1239 | 5.2417 | 5.2418 |
| (−0.002, 0.005, 0.322) | 2.1217 | 2.1217 | 5.2399 | 5.2398 |
| (−0.006, −0.026, 0.325) | 2.1209 | 2.1207 | 5.2408 | 5.2408 |
| (−0.047, −0.016, 0.365) | 2.1231 | 2.1232 | 5.2400 | 5.2398 |
| (−0.023, −0.068, 0.392) | 2.1205 | 2.1205 | 5.2403 | 5.2401 |
| (−0.002, 0.005, 0.488) | 2.1209 | 2.1209 | 5.2350 | 5.2350 |
| (−0.006, −0.026, 0.491) | 2.1208 | 2.1209 | 5.2353 | 5.2353 |
| (−0.047, −0.016, −0.468) | 2.1210 | 2.1212 | 5.2347 | 5.2350 |
| (−0.023, −0.068, −0.441) | 2.1216 | 2.1219 | 5.2359 | 5.2359 |
| (0.123, 0.005, 0.488) | 2.1203 | 2.1202 | 5.2371 | 5.2372 |
| (0.119, −0.026, 0.491) | 2.1177 | 2.1177 | 5.2391 | 5.2391 |
| (0.078, −0.016, −0.468) | 2.1209 | 2.1210 | 5.2373 | 5.2373 |
| (0.102, −0.068, −0.441) | 2.1179 | 2.1179 | 5.2418 | 5.2418 |
| (0.123, 0.171, 0.488) | 2.1312 | 2.1312 | 5.2391 | 5.2392 |
| (0.119, 0.14, 0.491) | 2.1298 | 2.1297 | 5.2367 | 5.2368 |
| (0.078, 0.15, −0.468) | 2.1252 | 2.1253 | 5.2409 | 5.2405 |
| (0.102, 0.099, −0.441) | 2.1272 | 2.1269 | 5.2385 | 5.2380 |
| (0.373, 0.338, 0.488) | 2.1609 | 2.1609 | 5.2781 | 5.2781 |
| (0.369, 0.307, 0.491) | 2.1575 | 2.1576 | 5.2736 | 5.2736 |
| (0.328, 0.317, −0.468) | 2.1578 | 2.1579 | 5.2676 | 5.2680 |
| (0.352, 0.265, −0.441) | 2.1527 | 2.1530 | 5.2633 | 5.2634 |
| (0.373, −0.495, 0.322) | 2.1552 | 2.1552 | 5.2841 | 5.2841 |
| (0.369, 0.474, 0.325) | 2.1557 | 2.1557 | 5.2856 | 5.2855 |
| (0.328, 0.484, 0.365) | 2.1551 | 2.1551 | 5.2826 | 5.2823 |
| (0.352, 0.432, 0.392) | 2.1602 | 2.1600 | 5.2871 | 5.2863 |
| (0.373, −0.495, 0.488) | 2.1605 | 2.1604 | 5.2901 | 5.2901 |
| (0.369, 0.474, 0.491) | 2.1625 | 2.1624 | 5.2894 | 5.2892 |
| (0.328, 0.484, −0.468) | 2.1541 | 2.1540 | 5.2848 | 5.2846 |
| (0.352, 0.432, −0.441) | 2.1598 | 2.1596 | 5.2828 | 5.2827 |
| (0.498, −0.495, 0.322) | 2.1571 | 2.1571 | 5.2891 | 5.2891 |
| (0.494, 0.474, 0.325) | 2.1556 | 2.1557 | 5.2909 | 5.2908 |
| (0.452, 0.484, 0.365) | 2.1621 | 2.1621 | 5.2923 | 5.2922 |
| (0.477, 0.432, 0.392) | 2.1607 | 2.1607 | 5.2946 | 5.2945 |
| (0.498, −0.495, 0.488) | 2.1693 | 2.1693 | 5.2963 | 5.2963 |
| (0.494, 0.474, 0.491) | 2.1689 | 2.1689 | 5.2962 | 5.2961 |
| (0.452, 0.484, −0.468) | 2.1678 | 2.1678 | 5.2945 | 5.2945 |
| (0.477, 0.432, −0.441) | 2.1668 | 2.1668 | 5.2912 | 5.2912 |

Over all the bands, weighted by how near each level is to its edge, the root mean square miss is 0.6 meV. The series overshoots the calculated edges by 1 meV at most.

### Valleys and band edges

A valley is a minimum of a band's distance from the gap. Minima with a barrier of under 15 meV between them count as one valley, which is placed at a point of symmetry if it holds one, and its depth is that of its lowest point. These lie within 0.3 eV of their edge. Copies are those that symmetry makes, less any that are joined in that way, and more copies or bands hold more carriers at the same energy. Each band here holds one electron to a cell, since the two spins are counted apart.

| Carriers | k | Depth (eV) | Copies | Bands |
| --- | --- | --- | --- | --- |
| holes | (0.5, 0.5, 0.5) | 0.000 | 1 | 1 |
| electrons | (0, 0, 0.5) | 0.000 | 1 | 1 |
| electrons | (0.5, 0.5, 0) | 0.105 | 1 | 2 |
| electrons | (0.5, 0.5, 0) | 0.164 | 1 | 1 |

The highest valence band is 0.07 eV wide among the calculated points, and the lowest conduction band 0.06 eV.

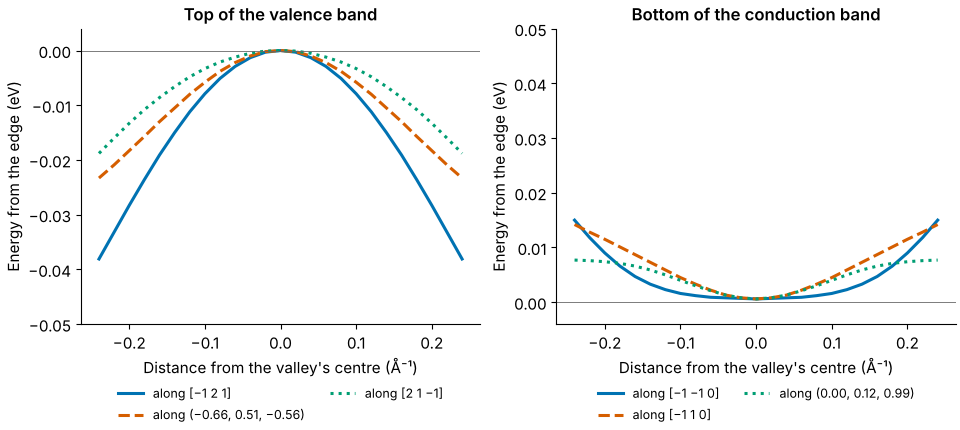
The interpolated bands of Ta4Se3O19 (S3) near each edge, in r²SCAN, along the three principal axes of that side's conductivity. Thick lines are the band at the edge, and thin ones any of the next three that come into view. The two panels have their own scales.

The band at the holes' edge, in eV from that edge, through k = (0.5, 0.5, 0.5):

| Distance (Å⁻¹) | Along [−1 2 1] | Along (−0.66, 0.51, −0.56) | Along [2 1 −1] |
| --- | --- | --- | --- |
| −0.24 | −0.0381 | −0.0233 | −0.0188 |
| −0.22 | −0.0332 | −0.0209 | −0.0160 |
| −0.20 | −0.0283 | −0.0183 | −0.0133 |
| −0.18 | −0.0236 | −0.0157 | −0.0108 |
| −0.16 | −0.0191 | −0.0130 | −0.0086 |
| −0.14 | −0.0150 | −0.0105 | −0.0066 |
| −0.12 | −0.0112 | −0.0080 | −0.0048 |
| −0.10 | −0.0079 | −0.0058 | −0.0033 |
| −0.08 | −0.0051 | −0.0038 | −0.0021 |
| −0.06 | −0.0029 | −0.0022 | −0.0012 |
| −0.04 | −0.0013 | −0.0010 | −0.0005 |
| −0.02 | −0.0003 | −0.0002 | −0.0001 |
| 0.00 | 0.0000 | 0.0000 | 0.0000 |
| 0.02 | −0.0003 | −0.0002 | −0.0001 |
| 0.04 | −0.0013 | −0.0010 | −0.0005 |
| 0.06 | −0.0029 | −0.0022 | −0.0012 |
| 0.08 | −0.0051 | −0.0038 | −0.0021 |
| 0.10 | −0.0079 | −0.0058 | −0.0033 |
| 0.12 | −0.0112 | −0.0080 | −0.0048 |
| 0.14 | −0.0150 | −0.0105 | −0.0066 |
| 0.16 | −0.0191 | −0.0130 | −0.0086 |
| 0.18 | −0.0236 | −0.0157 | −0.0108 |
| 0.20 | −0.0283 | −0.0183 | −0.0133 |
| 0.22 | −0.0332 | −0.0209 | −0.0160 |
| 0.24 | −0.0381 | −0.0233 | −0.0188 |

Its rise is its mean move away from the gap at ±0.04 Å⁻¹, and a parabola has m/mₑ = 3.81 eV Å² × k² over that rise. These masses are the fitted series' at this one point, and the next section's average over all the warm carriers. A rise that is smaller than the fit's miss of 0.6 meV gives only a rough one.

| Along | Rise (meV) | Mass (mₑ) |
| --- | --- | --- |
| [−1 2 1] | 1.30 | 4.7 |
| (−0.66, 0.51, −0.56) | 1.00 | 6.1 |
| [2 1 −1] | 0.50 | 12 |

The band at the electrons' edge, in eV from that edge, through k = (0, 0, 0.5):

| Distance (Å⁻¹) | Along [−1 −1 0] | Along [−1 1 0] | Along (0.00, 0.12, 0.99) |
| --- | --- | --- | --- |
| −0.24 | 0.0150 | 0.0142 | 0.0077 |
| −0.22 | 0.0118 | 0.0128 | 0.0076 |
| −0.20 | 0.0090 | 0.0115 | 0.0074 |
| −0.18 | 0.0066 | 0.0101 | 0.0071 |
| −0.16 | 0.0047 | 0.0087 | 0.0066 |
| −0.14 | 0.0033 | 0.0073 | 0.0059 |
| −0.12 | 0.0023 | 0.0059 | 0.0050 |
| −0.10 | 0.0016 | 0.0045 | 0.0040 |
| −0.08 | 0.0012 | 0.0033 | 0.0030 |
| −0.06 | 0.0009 | 0.0022 | 0.0021 |
| −0.04 | 0.0008 | 0.0013 | 0.0013 |
| −0.02 | 0.0007 | 0.0008 | 0.0008 |
| 0.00 | 0.0006 | 0.0006 | 0.0006 |
| 0.02 | 0.0007 | 0.0008 | 0.0008 |
| 0.04 | 0.0008 | 0.0013 | 0.0013 |
| 0.06 | 0.0009 | 0.0022 | 0.0021 |
| 0.08 | 0.0012 | 0.0033 | 0.0030 |
| 0.10 | 0.0016 | 0.0045 | 0.0040 |
| 0.12 | 0.0023 | 0.0059 | 0.0050 |
| 0.14 | 0.0033 | 0.0073 | 0.0059 |
| 0.16 | 0.0047 | 0.0087 | 0.0066 |
| 0.18 | 0.0066 | 0.0101 | 0.0071 |
| 0.20 | 0.0090 | 0.0115 | 0.0074 |
| 0.22 | 0.0118 | 0.0128 | 0.0076 |
| 0.24 | 0.0150 | 0.0142 | 0.0077 |

Its rises and masses are found in the same way.

| Along | Rise (meV) | Mass (mₑ) |
| --- | --- | --- |
| [−1 −1 0] | 0.20 | flat |
| [−1 1 0] | 0.70 | 8.7 |
| (0.00, 0.12, 0.99) | 0.70 | 8.7 |

### Effective masses

The mass that counts for conduction averages over every valley and band that the carriers occupy. With one time τ between collisions, σ = ne²τ/m, so the calculated σ/τ and n give the tensor 1/m without any knowledge of τ.

For holes at 300 K, BoltzTraP2 returned these densities and conductivities, with σ/τ in 10¹⁶ S/(m s):

| Fermi level into the band (eV) | Holes per cm³ | xx | xy | xz | yy | yz | zz |
| --- | --- | --- | --- | --- | --- | --- | --- |
| −0.280 | 1.41×10¹⁶ | 0.0006 | 0.0000 | 0.0001 | 0.0012 | 0.0005 | 0.0010 |
| −0.260 | 3.05×10¹⁶ | 0.0013 | 0.0000 | 0.0002 | 0.0025 | 0.0010 | 0.0021 |
| −0.240 | 6.62×10¹⁶ | 0.0028 | −0.0001 | 0.0005 | 0.0055 | 0.0021 | 0.0046 |
| −0.220 | 1.43×10¹⁷ | 0.0060 | −0.0001 | 0.0010 | 0.0119 | 0.0046 | 0.0101 |
| −0.200 | 3.11×10¹⁷ | 0.0131 | −0.0003 | 0.0022 | 0.0257 | 0.0100 | 0.0218 |
| −0.180 | 6.74×10¹⁷ | 0.0284 | −0.0006 | 0.0047 | 0.0557 | 0.0217 | 0.0472 |
| −0.160 | 1.46×10¹⁸ | 0.0614 | −0.0013 | 0.0102 | 0.1206 | 0.0470 | 0.1023 |
| −0.140 | 3.16×10¹⁸ | 0.1330 | −0.0029 | 0.0221 | 0.2612 | 0.1017 | 0.2214 |
| −0.120 | 6.85×10¹⁸ | 0.2874 | −0.0063 | 0.0478 | 0.5647 | 0.2199 | 0.4784 |
| −0.100 | 1.48×10¹⁹ | 0.6189 | −0.0139 | 0.1030 | 1.2170 | 0.4737 | 1.0297 |
| −0.080 | 3.19×10¹⁹ | 1.3226 | −0.0314 | 0.2205 | 2.6060 | 1.0133 | 2.1991 |
| −0.060 | 6.82×10¹⁹ | 2.7820 | −0.0737 | 0.4660 | 5.5046 | 2.1350 | 4.6187 |

Between those rows, the 1.0×10¹⁷ holes per cm³ of a net doping of 10¹⁷ have this σ/τ, in the same unit:

```
    0.004211    -0.000090     0.000699
   -0.000090     0.008267     0.003221
    0.000699     0.003221     0.007011
```

Dividing by ne²/mₑ = 0.2818, also in that unit, gives 1/m in 1/mₑ:

```
    0.01494    -0.00032     0.00248
   -0.00032     0.02934     0.01143
    0.00248     0.01143     0.02488
```

Its principal masses are 26 along [−1 2 1], over 30 along (0.66, −0.51, 0.56) and over 30 along [2 1 −1]. The conductivity mass of grains side by side is their harmonic mean, 43.4 mₑ, which says only that the band is flat and its carriers are localised. The Fermi level lies 0.229 eV from the edge, inside the gap, where one parabolic band of free electrons would hold 3.52×10¹⁵ per cm³. The density-of-states mass is therefore (1.00×10¹⁷/3.52×10¹⁵)^(2/3) = 9.30 mₑ.

With four different tenths of the k-points left out of the fit, though never the two at the edges, the conductivity mass is 43.43, 43.43, 43.54 and 43.45. Its largest change, 0.16 mₑ, is taken as the error from the sampling.

For electrons at 300 K, BoltzTraP2 returned these densities and conductivities, with σ/τ in 10¹⁶ S/(m s):

| Fermi level into the band (eV) | Electrons per cm³ | xx | xy | xz | yy | yz | zz |
| --- | --- | --- | --- | --- | --- | --- | --- |
| −0.300 | 1.01×10¹⁶ | 0.0007 | 0.0002 | 0.0000 | 0.0005 | 0.0000 | 0.0002 |
| −0.280 | 2.19×10¹⁶ | 0.0015 | 0.0004 | 0.0000 | 0.0010 | −0.0001 | 0.0003 |
| −0.260 | 4.76×10¹⁶ | 0.0032 | 0.0009 | −0.0001 | 0.0021 | −0.0002 | 0.0007 |
| −0.240 | 1.03×10¹⁷ | 0.0070 | 0.0020 | −0.0002 | 0.0047 | −0.0004 | 0.0016 |
| −0.220 | 2.24×10¹⁷ | 0.0152 | 0.0044 | −0.0005 | 0.0101 | −0.0008 | 0.0034 |
| −0.200 | 4.84×10¹⁷ | 0.0330 | 0.0095 | −0.0010 | 0.0219 | −0.0017 | 0.0073 |
| −0.180 | 1.05×10¹⁸ | 0.0715 | 0.0206 | −0.0022 | 0.0474 | −0.0037 | 0.0159 |
| −0.160 | 2.27×10¹⁸ | 0.1547 | 0.0446 | −0.0048 | 0.1026 | −0.0079 | 0.0345 |
| −0.140 | 4.93×10¹⁸ | 0.3348 | 0.0965 | −0.0104 | 0.2220 | −0.0171 | 0.0746 |
| −0.120 | 1.06×10¹⁹ | 0.7227 | 0.2082 | −0.0223 | 0.4791 | −0.0370 | 0.1610 |
| −0.100 | 2.30×10¹⁹ | 1.5528 | 0.4468 | −0.0479 | 1.0290 | −0.0797 | 0.3457 |
| −0.080 | 4.92×10¹⁹ | 3.3022 | 0.9480 | −0.1014 | 2.1863 | −0.1702 | 0.7347 |

Between those rows, the 1.0×10¹⁷ electrons per cm³ of a net doping of 10¹⁷ have this σ/τ, in the same unit:

```
    0.006808     0.001963    -0.000211
    0.001963     0.004515    -0.000348
   -0.000211    -0.000348     0.001517
```

Dividing by ne²/mₑ = 0.2818, also in that unit, gives 1/m in 1/mₑ:

```
    0.02416     0.00697    -0.00075
    0.00697     0.01602    -0.00124
   -0.00075    -0.00124     0.00538
```

Its principal masses are over 30 along [1 1 0], over 30 along [−1 1 0] and over 30 along (0.00, 0.12, 0.99). The conductivity mass of grains side by side is their harmonic mean, 65.8 mₑ, which says only that the band is flat and its carriers are localised. The Fermi level lies 0.241 eV from the edge, inside the gap, where one parabolic band of free electrons would hold 2.26×10¹⁵ per cm³. The density-of-states mass is therefore (1.00×10¹⁷/2.26×10¹⁵)^(2/3) = 12.5 mₑ.

With four different tenths of the k-points left out of the fit, though never the two at the edges, the conductivity mass is 66.60, 66.09, 65.85 and 65.99. Its largest change, 0.76 mₑ, is taken as the error from the sampling. BoltzTraP2's four fits and sums, for both carriers, took 17 s on 4 CPUs (AMD EPYC).

Hotter carriers reach further from the edge, where a band is no longer a parabola and other valleys begin:

| Carriers | T (K) | Lightest | Middle | Heaviest | Conductivity mass | Density-of-states mass |
| --- | --- | --- | --- | --- | --- | --- |
| holes | 300 | 25.8 | over 30 | over 30 | over 30 | 9.30 |
| holes | 600 | over 30 | over 30 | over 30 | over 30 | 8.54 |
| holes | 900 | over 30 | over 30 | over 30 | over 30 | 7.24 |
| electrons | 300 | over 30 | over 30 | over 30 | over 30 | 12.5 |
| electrons | 600 | over 30 | over 30 | over 30 | over 30 | 8.97 |
| electrons | 900 | 29.9 | over 30 | over 30 | over 30 | 7.27 |

### The undoped crystal

A band holds carriers as N = 2(m kT/2πħ²)^(3/2) levels at its edge would, with m the density-of-states mass above. Heat then excites nᵢ = √(N_c N_v) exp(−E_g/2kT) of each kind. The gap is 3.065 eV, as these bands have it, with no hybrid's correction, which may make nᵢ too high, and is kept at its value for atoms at rest.

| T (K) | N_c (per cm³) | N_v (per cm³) | E_g/2kT | nᵢ (per cm³) | Fermi level above the valence top (eV) |
| --- | --- | --- | --- | --- | --- |
| 300 | 1.11×10²¹ | 7.12×10²⁰ | 59.28 | 1.60×10⁻⁵ | 1.527 |
| 600 | 1.91×10²¹ | 1.77×10²¹ | 29.64 | 2.47×10⁸ | 1.531 |
| 900 | 2.55×10²¹ | 2.54×10²¹ | 19.76 | 6.67×10¹² | 1.532 |

### Limits

A mass's error bar is its largest change when a tenth of the k-points is left out of the fit. That covers the sampling alone, and not the functional or the model. Any open shell's filling is the one in which the run settled, and wasn't compared with others. No Boltzmann mobility is given. Moments that heat has disordered would scatter the carriers and change their bands, which this calculation leaves out. Whether the crystal can be doped is a question for its defects.
